# Simulated properties of Ca2GaBr3O10, polymorph S36

The nominal charges in Ca2GaBr3O10 are Ca +2, Ga +1, Br +5 and O -2. A structure search gave the polymorphs and their orderings their names. Our DFT code, like VASP, is a plane-wave DFT code. These logs supplement a report on the compound, whose other calculations supply the inputs that aren't derived here.

## Magnetism of Ca2GaBr3O10, polymorph S36

These runs are our DFT code's, and start from VASP's structure. Unless another functional is named they are based on r²SCAN, with a Hubbard U where the polymorph has one.

These runs look for the magnetic ground state. They fix a Hubbard U, try several fillings of the open shells, and go on to compare spin orders where there are any to compare.

Starting structure, polymorph S36, as r²SCAN+rVV10 relaxed it
atoms  volume (Å³ an atom)
32     20.602

The state that goes on, after relaxation of the cell and atoms in r²SCAN+D4, polymorph S36
state    atoms  volume (Å³ an atom)  space group  E (eV)        gap (eV)  moments (μB)
start 1  32     21.075               P1           -42982.89824  1.988     O |m| 0.00 to 0.59

The primitive cell to which the supercells and wavevectors below refer, and its spins, polymorph S36
a =   5.5287   0.0054   0.0345  (Å; length 5.529)
b =  -2.7261   7.9310   0.1694  (Å; length 8.388)
c =   0.0593  -2.5273  15.3164  (Å; length 15.524)
element  fractional position   moment (μB)
O        0.6624 0.6083 0.0238  +0.57
O        0.9394 0.0551 0.8650  +0.57
O        0.7301 0.4837 0.2094  +0.54
O        0.2396 0.7705 0.0778  +0.57
O        0.5911 0.1089 0.0274  +0.57
O        0.2130 0.6446 0.8635  +0.58
O        0.1825 0.3053 0.0471  +0.57
O        0.4907 0.3392 0.8591  +0.57

Collinear spin orders in r²SCAN, polymorph S36, with each oxygen molecule as one spin at its centre: the lowest 14 of 58, each against parallel spins in its own supercell (rows of the matrix on the primitive cell)
supercell    spins             above parallel (meV a primitive cell)  gap (eV)
101/011/002  duuuuuuuuddddddd  -20.528                                2.05
100/010/001  uddduuuu          -20.385                                2.03
101/011/002  ddudduduuuduudud  -19.978                                2.04
100/010/001  uududduu          -19.425                                2.03
101/011/002  ddduduuuuudduddd  -19.290                                2.03
100/020/001  dddduduuduuuuudd  -19.162                                2.02
100/010/001  udduuudd          -18.737                                2.02
100/010/001  udduuduu          -18.608                                2.04
100/010/001  ududuuuu          -18.554                                2.02
100/010/001  uuddduuu          -18.530                                2.02
100/020/001  dddddduuuuuuuudd  -18.483                                2.02
100/010/001  uuddddud          -18.217                                2.03
100/020/001  uuduuudddduddduu  -18.160                                2.02
100/010/001  udddduud          -17.962                                2.02

Our DFT code, HSE06, polymorph S36, the lowest order, run in supercell 101/011/002
Crystal: 64 atoms, lattice volume = 1348.812 Å³
Magnetization: 0.0000 μB (228.0000 up, 228.0000 down)
Absolute magnetization: 32.9639 μB (∫|ρ↑−ρ↓|, with the PAW one-centre terms)
E sigma→0 (E₀):  -85751.769183 eV

Our DFT code, HSE06, polymorph S36, a rival (uddduuuu in 100/010/001), run in supercell 101/011/002
Crystal: 64 atoms, lattice volume = 1348.812 Å³
Magnetization: 8.0000 μB (232.0000 up, 224.0000 down)
Absolute magnetization: 32.9842 μB (∫|ρ↑−ρ↓|, with the PAW one-centre terms)
E sigma→0 (E₀):  -85751.769585 eV

That rival above the lowest order, polymorph S36. It is the closest among the orders that fit one supercell with the lowest, kept their moments before the hybrid and differ from it in the fitted pairs' alignments. The hybrid's difference is rounded to a hundredth of a meV
functional  meV a primitive cell
r²SCAN      0.144
HSE06       -0.200

The lowest order after its own relaxation in r²SCAN+D4, polymorph S36. A supercell has its own k-mesh, so this energy doesn't compare with the primitive cell's
state         atoms  volume (Å³ an atom)  space group  E (eV)        gap (eV)  moments (μB)
lowest order  64     20.706               P1           -85965.95082  2.071     O |m| 0.00 to 0.59



Our DFT code, the lowest of the runs with spin–orbit coupling, polymorph S36. Fully relativistic potentials give this energy a zero of its own
Magnetization: |M| = 0.0000 μB,  M = (-0.0000, +0.0000, +0.0000) μB
E sigma→0 (E₀):  -85905.570205 eV

Our DFT code, high-frequency dielectric response in HSE06, polymorph S36
The run left the spins that it started with, so it sets no share of exact exchange, and the final method is HSE06+D4.

On the structure relaxed in HSE06+D4, polymorph S36 (64 atoms, P1, 21.746 Å³ an atom). The gaps are between the points of a coarse k-mesh, and so are upper limits
method and order          E (eV)        gap (eV)  net moment (μB)  moments (μB)
HSE06+D4, lowest order    -85759.46401  3.577     0.0              O |m| 0.00 to 0.58
HSE06+D4, parallel spins  -85759.39083  3.491     32.0             O |m| 0.00 to 0.58

### Limits

An order is the lowest only among the collinear ones that were tried, and on the one state of the open shells that they started from. Any temperature is for classical spins with fitted couplings. For an open f shell that isn't half filled, those leave out the shell's large anisotropy, and the temperature is no prediction.

## Charges and bonding of Ca2GaBr3O10 in polymorph S36

It is one ordered structure, in space group P1.

Bader's analysis divides space at the surfaces across which the electron density has no gradient, so that each nucleus has a basin. The basins were found in the density of all electrons, rebuilt from the projector-augmented waves, with the weights of Yu and Trinkle in critic2. The smooth valence density was then added up in them, since a grid can't resolve the cusps at the nuclei.

The cell has 32 atoms, and these vectors in Å, which fix the axes x, y and z and all fractional coordinates: a₁ = (5.5096, 0.0003, 0.0115); a₂ = (-2.7238, 7.9304, 0.0175); a₃ = (-0.0005, -2.8358, 15.0795). The density is that of r²SCAN+rVV10 in VASP at 600 eV, on a 3×2×1 mesh of k-points, and is tabulated on a grid of 96×144×256 points. No Hubbard U is added. The spins are in the lowest collinear order that was found for a cell of 32 atoms, with opposed sublattices.

```
       N       E                     dE             d eps       ncg     rms          rms(c)
DAV:   1     0.328214577383E+04    0.32821E+04   -0.10973E+05  2384   0.171E+03
DAV:   2     0.227623026284E+03   -0.30545E+04   -0.29495E+04  3248   0.691E+02
DAV:   3    -0.340815999090E+03   -0.56844E+03   -0.54936E+03  3952   0.314E+02
DAV:   4    -0.386593832104E+03   -0.45778E+02   -0.42608E+02  3992   0.111E+02
DAV:   5    -0.390829026052E+03   -0.42352E+01   -0.40272E+01  4152   0.245E+01
DAV:   6    -0.391266500354E+03   -0.43747E+00   -0.42615E+00  3984   0.728E+00    0.318E+01
DAV:   7    -0.305853923235E+03    0.85413E+02   -0.20387E+01  3848   0.335E+01    0.231E+01
DAV:   8    -0.300557709192E+03    0.52962E+01   -0.42486E+01  4368   0.329E+01    0.186E+01
DAV:   9    -0.301268616593E+03   -0.71091E+00   -0.56323E+00  3592   0.995E+00    0.166E+01
DAV:  10    -0.301059604691E+03    0.20901E+00   -0.59073E+00  4016   0.148E+01    0.991E+00
DAV:  11    -0.300760268908E+03    0.29934E+00   -0.31543E+00  3536   0.726E+00    0.532E+00
DAV:  12    -0.300574185777E+03    0.18608E+00   -0.51798E-01  4144   0.367E+00    0.387E+00
DAV:  13    -0.300446111171E+03    0.12807E+00   -0.38584E-01  4480   0.283E+00    0.210E+00
DAV:  14    -0.300405496050E+03    0.40615E-01   -0.60562E-02  4000   0.119E+00    0.147E+00
DAV:  15    -0.300322406064E+03    0.83090E-01   -0.12108E-01  4040   0.267E+00    0.598E-01
DAV:  16    -0.300318735611E+03    0.36705E-02   -0.57556E-02  3664   0.928E-01    0.620E-01
DAV:  17    -0.300284970075E+03    0.33766E-01   -0.33794E-02  3800   0.107E+00    0.556E-01
DAV:  18    -0.300276308701E+03    0.86614E-02   -0.18934E-02  4064   0.846E-01    0.664E-01
DAV:  19    -0.300272686001E+03    0.36227E-02   -0.10520E-02  3920   0.604E-01    0.544E-01
DAV:  20    -0.300268643888E+03    0.40421E-02   -0.99538E-03  3952   0.540E-01    0.294E-01
DAV:  21    -0.300268593765E+03    0.50123E-04   -0.29767E-03  3824   0.246E-01    0.193E-01
DAV:  22    -0.300268393850E+03    0.19991E-03   -0.12124E-03  4016   0.180E-01    0.878E-02
DAV:  23    -0.300268452710E+03   -0.58860E-04   -0.59256E-04  4064   0.120E-01    0.487E-02
DAV:  24    -0.300268439739E+03    0.12971E-04   -0.83054E-05  3320   0.570E-02    0.387E-02
DAV:  25    -0.300268423690E+03    0.16048E-04   -0.32066E-05  2600   0.347E-02    0.226E-02
DAV:  26    -0.300268419696E+03    0.39943E-05   -0.27336E-05  2384   0.394E-02
   1 F= -.30026842E+03 E0= -.30026842E+03  d E =-.316135E-23  mag=     4.0000
```

This is critic2's table, with the atoms in order of atomic number. Volumes are in bohr³, each of 0.14818 Å³. The last column has the valence electrons in each basin, and the columns cp, ncp and mult, which label the sites, aren't used. Nor are Pop and Lap, the sums of the whole density and its Laplacian, which the cusps spoil.

```
* Integrated atomic properties
# Integrable properties 1 to 4
# Id   cp   ncp   Name  Z   mult     Volume            Pop             Lap          electrons
  1    1    1      O    8   --   1.19850230E+02  8.00201012E+00 -7.10576636E-02  6.00465709E+00
  2    2    2      O    8   --   1.15732985E+02  8.00604083E+00 -3.85281105E-02  6.00228698E+00
  3    3    3      O    8   --   1.23876408E+02  8.04568370E+00 -6.86698826E-02  6.07147796E+00
  4    4    4      O    8   --   1.13426961E+02  8.01003991E+00  6.53644847E-02  6.01035709E+00
  5    5    5      O    8   --   1.41567451E+02  7.99267122E+00  8.81654998E-02  6.00679619E+00
  6    6    6      O    8   --   1.16622179E+02  7.98361839E+00 -3.24122552E-03  5.99159535E+00
  7    7    7      O    8   --   1.37921353E+02  8.00725607E+00  1.09815605E-01  6.01311468E+00
  8    8    8      O    8   --   1.11843968E+02  7.98908289E+00 -1.73963162E-01  6.00469140E+00
  9    9    9      O    8   --   1.26643796E+02  7.99311655E+00  1.24213917E-02  6.00202957E+00
  10   10   10     O    8   --   1.25234383E+02  7.99950697E+00  3.31112779E-02  5.95354779E+00
  11   11   11     O    8   --   1.23587853E+02  7.96667603E+00  5.86240393E-02  5.99632772E+00
  12   12   12     O    8   --   1.12354210E+02  8.02353577E+00 -4.35200572E-02  6.01533650E+00
  13   13   13     O    8   --   1.17262356E+02  8.02786322E+00 -1.16564935E-02  6.01421524E+00
  14   14   14     O    8   --   1.11411846E+02  8.00632163E+00  1.02118628E-01  5.98707390E+00
  15   15   15     O    8   --   1.13826785E+02  8.01098371E+00 -2.11087002E-02  5.99413956E+00
  16   16   16     O    8   --   1.12625494E+02  8.00540611E+00  9.79866807E-02  6.02878663E+00
  17   17   17     O    8   --   1.06135507E+02  9.33362737E+00  1.08848472E-01  7.35789908E+00
  18   18   18     O    8   --   9.83680744E+01  9.38204049E+00 -8.30733755E-02  7.38411442E+00
  19   19   19     O    8   --   1.05536087E+02  9.36565858E+00  3.33199235E-01  7.35723595E+00
  20   20   20     O    8   --   9.98454269E+01  9.37767476E+00  2.52966227E-01  7.38603533E+00
  21   21   21     Ca   20  --   8.86589573E+01  1.83472027E+01  2.62659698E-01  8.43457120E+00
  22   22   22     Ca   20  --   8.97156824E+01  1.87674140E+01 -7.72832060E-01  8.41203676E+00
  23   23   23     Ca   20  --   8.90608933E+01  1.81443197E+01 -7.49758375E-02  8.43336969E+00
  24   24   24     Ca   20  --   8.97809908E+01  1.93855581E+01 -1.84991269E-01  8.41332122E+00
  25   25   25     Ga   31  --   6.78404602E+01  2.99483159E+01  1.56512630E+00  1.12355236E+01
  26   26   26     Ga   31  --   6.69419321E+01  2.83445379E+01  1.88545076E-02  1.12344890E+01
  27   27   27     Br   35  --   3.07408089E+02  3.44440820E+01 -3.07795264E-02  7.58075383E+00
  28   28   28     Br   35  --   2.45368227E+02  3.76798000E+01 -5.99070655E-01  7.77170976E+00
  29   29   29     Br   35  --   2.49072438E+02  3.55115910E+01  5.92308009E-02  7.77296925E+00
  30   30   30     Br   35  --   2.49143505E+02  3.45474519E+01  3.93434365E-01  7.77069133E+00
  31   31   31     Br   35  --   3.22207794E+02  3.48568344E+01 -1.05221104E+00  7.57807516E+00
  32   32   32     Br   35  --   2.49994902E+02  3.45891707E+01 -3.32248149E-01  7.78077117E+00
------------------------------------------------------------------------------------------------
  Sum                            4.44886722E+03  5.10095093E+02 -1.35885192E-11  2.28000000E+02
```

critic2 took 14.9 s, reading the grids included, with 16 threads (AMD EPYC).

The basins hold 228.000 of the cell's 228 valence electrons, and fill 659.25 of its 659.25 Å³. An atom's charge is the valence count that the calculation gives it, less the electrons N in its basin. Its radius is that of a sphere of the basin's volume.

The moments are sums of VASP's spin density in soft-edged spheres round the atoms, as large as can be without overlapping (radii O 0.55 Å). They miss the spin between the spheres, so they can lie below VASP's projected moments.

| Site | Atoms | Fractional position | Valence | N | Charge (e) | Volume (Å³) | Radius (Å) | Moment in a sphere (μB) |
| --- | --- | --- | --- | --- | --- | --- | --- | --- |
| Ca1 | 1 | 0.345 0.591 0.581 | 10 | 8.435 | +1.565 | 13.14 | 1.46 | 0.00 |
| Ca2 | 1 | 0.958 0.917 0.569 | 10 | 8.412 | +1.588 | 13.29 | 1.47 | 0.00 |
| Ca3 | 1 | 0.507 0.517 0.371 | 10 | 8.433 | +1.567 | 13.20 | 1.47 | 0.00 |
| Ca4 | 1 | 0.626 0.256 0.570 | 10 | 8.413 | +1.587 | 13.30 | 1.47 | 0.00 |
| Ga1 | 1 | 0.157 0.166 0.433 | 13 | 11.236 | +1.764 | 10.05 | 1.34 | 0.00 |
| Ga2 | 1 | 0.533 0.913 0.433 | 13 | 11.235 | +1.765 | 9.92 | 1.33 | 0.00 |
| Br1 | 1 | 0.514 0.807 0.279 | 7 | 7.581 | -0.581 | 45.55 | 2.22 | 0.00 |
| Br2 | 1 | 0.846 0.618 0.661 | 7 | 7.772 | -0.772 | 36.36 | 2.06 | 0.00 |
| Br3 | 1 | 0.148 0.284 0.669 | 7 | 7.773 | -0.773 | 36.91 | 2.07 | 0.00 |
| Br4 | 1 | 0.488 0.962 0.669 | 7 | 7.771 | -0.771 | 36.92 | 2.07 | 0.00 |
| Br5 | 1 | 0.175 0.166 0.279 | 7 | 7.578 | -0.578 | 47.75 | 2.25 | 0.00 |
| Br6 | 1 | 0.005 0.540 0.421 | 7 | 7.781 | -0.781 | 37.05 | 2.07 | 0.00 |
| O1 | 1 | 0.706 0.634 0.001 | 6 | 6.005 | -0.005 | 17.76 | 1.62 | +0.58 |
| O2 | 1 | 0.938 0.073 0.867 | 6 | 6.002 | -0.002 | 17.15 | 1.60 | -0.58 |
| O3 | 1 | 0.703 0.448 0.210 | 6 | 6.072 | -0.072 | 18.36 | 1.64 | -0.55 |
| O4 | 1 | 0.277 0.765 0.074 | 6 | 6.010 | -0.010 | 16.81 | 1.59 | -0.57 |
| O5 | 1 | 0.598 0.129 0.020 | 6 | 6.007 | -0.007 | 20.98 | 1.71 | +0.58 |
| O6 | 1 | 0.231 0.647 0.865 | 6 | 5.992 | +0.008 | 17.28 | 1.60 | +0.58 |
| O7 | 1 | 0.224 0.341 0.050 | 6 | 6.013 | -0.013 | 20.44 | 1.70 | +0.57 |
| O8 | 1 | 0.503 0.314 0.861 | 6 | 6.005 | -0.005 | 16.57 | 1.58 | +0.58 |
| O9 | 1 | 0.173 0.864 0.110 | 6 | 6.002 | -0.002 | 18.77 | 1.65 | -0.58 |
| O10 | 1 | 0.894 0.507 0.171 | 6 | 5.954 | +0.046 | 18.56 | 1.64 | -0.60 |
| O11 | 1 | 0.766 0.760 0.967 | 6 | 5.996 | +0.004 | 18.31 | 1.64 | +0.58 |
| O12 | 1 | 0.010 0.971 0.817 | 6 | 6.015 | -0.015 | 16.65 | 1.58 | -0.58 |
| O13 | 1 | 0.706 0.369 0.828 | 6 | 6.014 | -0.014 | 17.38 | 1.61 | +0.58 |
| O14 | 1 | 0.123 0.395 0.997 | 6 | 5.987 | +0.013 | 16.51 | 1.58 | +0.59 |
| O15 | 1 | 0.438 0.036 0.964 | 6 | 5.994 | +0.006 | 16.87 | 1.59 | +0.59 |
| O16 | 1 | 0.390 0.686 0.811 | 6 | 6.029 | -0.029 | 16.69 | 1.59 | +0.57 |
| O17 | 1 | 0.288 0.009 0.474 | 6 | 7.358 | -1.358 | 15.73 | 1.55 | 0.00 |
| O18 | 1 | 0.592 0.747 0.484 | 6 | 7.384 | -1.384 | 14.58 | 1.52 | 0.00 |
| O19 | 1 | 0.833 0.098 0.475 | 6 | 7.357 | -1.357 | 15.64 | 1.55 | 0.00 |
| O20 | 1 | 0.401 0.367 0.483 | 6 | 7.386 | -1.386 | 14.80 | 1.52 | 0.00 |

For an error bar the charges were found again in r²SCAN with lighter settings: 500 eV, a 2×2×1 mesh, a grid of 80×120×216 points and no rVV10.

```
* Integrated atomic properties
# Integrable properties 1 to 4
# Id   cp   ncp   Name  Z   mult     Volume            Pop             Lap          electrons
  1    1    1      O    8   --   1.19686909E+02  8.00746120E+00  1.38327846E-01  6.00429428E+00
  2    2    2      O    8   --   1.15587604E+02  7.99437665E+00  1.55244511E-01  6.00248696E+00
  3    3    3      O    8   --   1.23657373E+02  8.04840701E+00  1.38322663E-01  6.07047362E+00
  4    4    4      O    8   --   1.13418176E+02  8.07778411E+00 -2.05889009E-01  6.00976581E+00
  5    5    5      O    8   --   1.41135332E+02  7.96938580E+00 -1.94114026E-01  6.00614901E+00
  6    6    6      O    8   --   1.16498052E+02  7.96693837E+00 -4.57109655E-02  5.98966839E+00
  7    7    7      O    8   --   1.38222055E+02  8.12185084E+00  1.21982385E+00  6.01419629E+00
  8    8    8      O    8   --   1.11749790E+02  8.00195380E+00  1.68767661E-01  6.00546399E+00
  9    9    9      O    8   --   1.26309669E+02  7.99962210E+00 -2.02568506E-01  6.00298208E+00
  10   10   10     O    8   --   1.25015469E+02  7.95840830E+00 -9.79603360E-02  5.95373251E+00
  11   11   11     O    8   --   1.24090596E+02  8.00513235E+00 -2.23504847E-01  5.99608346E+00
  12   12   12     O    8   --   1.12526634E+02  7.96960961E+00 -1.70568233E-02  6.01568664E+00
  13   13   13     O    8   --   1.16922401E+02  7.99955443E+00  1.13390984E-02  6.01316246E+00
  14   14   14     O    8   --   1.11131862E+02  7.95152083E+00  1.71993996E-01  5.98553196E+00
  15   15   15     O    8   --   1.13779988E+02  8.01856958E+00  2.20923776E-01  5.99494408E+00
  16   16   16     O    8   --   1.12872789E+02  8.06471974E+00  8.28483183E-02  6.03101915E+00
  17   17   17     O    8   --   1.05875906E+02  9.34950098E+00 -1.70839281E-01  7.35478343E+00
  18   18   18     O    8   --   9.81704099E+01  9.32938019E+00  8.62757470E-01  7.38249203E+00
  19   19   19     O    8   --   1.05300708E+02  9.33794393E+00  3.79383249E-02  7.35421647E+00
  20   20   20     O    8   --   9.96891634E+01  9.39118525E+00  9.03016475E-02  7.38449228E+00
  21   21   21     Ca   20  --   8.87968329E+01  1.78180650E+01  1.20085646E-01  8.43500556E+00
  22   22   22     Ca   20  --   8.98345278E+01  1.89553720E+01 -6.26671722E-01  8.41233405E+00
  23   23   23     Ca   20  --   8.91644406E+01  1.80605827E+01 -7.79047458E-01  8.43269769E+00
  24   24   24     Ca   20  --   8.99031569E+01  1.92042997E+01 -3.79750490E-01  8.41357170E+00
  25   25   25     Ga   31  --   6.80385784E+01  2.78419722E+01 -1.05445575E+00  1.12405050E+01
  26   26   26     Ga   31  --   6.70810763E+01  2.77274070E+01 -2.64353337E-01  1.12390451E+01
  27   27   27     Br   35  --   3.07119778E+02  3.57817765E+01  2.28751311E-02  7.58041288E+00
  28   28   28     Br   35  --   2.45267663E+02  3.45069881E+01 -5.76761909E-01  7.77107400E+00
  29   29   29     Br   35  --   2.49002979E+02  3.45046670E+01  2.40726487E-01  7.77294478E+00
  30   30   30     Br   35  --   2.49097570E+02  3.42687172E+01  3.05692133E-01  7.77093927E+00
  31   31   31     Br   35  --   3.22662064E+02  3.87776129E+01  3.76048308E-01  7.57813175E+00
  32   32   32     Br   35  --   2.49849092E+02  3.46801429E+01  6.63245057E-01  7.78102960E+00
  33    --   --    ??   --  --   2.20850338E-01  2.13648812E-04 -9.06377225E-02  2.14166393E-04
  34    --   --    ??   --  --   3.82305631E-01  2.29659824E-04 -1.17561540E-01  2.29866461E-04
  35    --   --    ??   --  --   1.14877970E-01  6.31463886E-05 -2.40580409E-04  6.31984330E-05
  36    --   --    ??   --  --   6.90542863E-01  1.84753355E-04  1.98623809E-02  1.82086453E-04
------------------------------------------------------------------------------------------------
  Sum                            4.44886722E+03  5.07691600E+02 -8.69405936E-12  2.28000006E+02
```

critic2 took 7.6 s, reading the grids included, with 16 threads (AMD EPYC).

Then they were found with those settings in the hybrid HSE06.

```
       N       E                     dE             d eps       ncg     rms          rms(c)
DAV:   1    -0.227451907406E+03   -0.22745E+03   -0.28855E+00  3192   0.153E+01    0.291E+00
DAV:   2    -0.227518555197E+03   -0.66648E-01   -0.51017E-01  3104   0.418E+00    0.262E+00
DAV:   3    -0.227523370794E+03   -0.48156E-02   -0.43442E-02  3196   0.105E+00    0.226E+00
DAV:   4    -0.227522746145E+03    0.62465E-03   -0.32567E-03  2164   0.407E-01    0.178E+00
DAV:   5    -0.227522451626E+03    0.29452E-03   -0.25611E-03  1832   0.300E-01    0.136E+00
DAV:   6    -0.227522494063E+03   -0.42437E-04   -0.12811E-03  1448   0.233E-01    0.106E+00
DAV:   7    -0.227522542825E+03   -0.48762E-04   -0.59236E-04  1220   0.210E-01    0.800E-01
DAV:   8    -0.227522585759E+03   -0.42934E-04   -0.49501E-04  1216   0.187E-01    0.604E-01
DAV:   9    -0.227522626281E+03   -0.40522E-04   -0.40564E-04  1156   0.172E-01    0.462E-01
DAV:  10    -0.227522659994E+03   -0.33713E-04   -0.34394E-04  1128   0.156E-01    0.356E-01
DAV:  11    -0.227522686340E+03   -0.26347E-04   -0.26302E-04  1120   0.137E-01    0.275E-01
DAV:  12    -0.227522705569E+03   -0.19229E-04   -0.20759E-04  1120   0.122E-01    0.212E-01
DAV:  13    -0.227522719956E+03   -0.14386E-04   -0.16423E-04  1120   0.105E-01    0.168E-01
DAV:  14    -0.227522730213E+03   -0.10257E-04   -0.12897E-04  1120   0.948E-02
   1 F= -.22752273E+03 E0= -.22752273E+03  d E =-.405865E-36  mag=     4.0000
```

```
* Integrated atomic properties
# Integrable properties 1 to 4
# Id   cp   ncp   Name  Z   mult     Volume            Pop             Lap          electrons
  1    1    1      O    8   --   1.19734712E+02  8.00763833E+00  1.29893836E-01  6.00469459E+00
  2    2    2      O    8   --   1.15571573E+02  7.99401560E+00  1.65598488E-01  6.00197408E+00
  3    3    3      O    8   --   1.23757372E+02  8.04804219E+00  1.35584038E-01  6.07113564E+00
  4    4    4      O    8   --   1.13324571E+02  8.07748065E+00 -2.08077549E-01  6.00982460E+00
  5    5    5      O    8   --   1.41274536E+02  7.96983631E+00 -2.03622200E-01  6.00678208E+00
  6    6    6      O    8   --   1.16582649E+02  7.96634885E+00 -6.18140010E-02  5.98897666E+00
  7    7    7      O    8   --   1.37937841E+02  8.12204775E+00  1.21551557E+00  6.01494212E+00
  8    8    8      O    8   --   1.11762626E+02  8.00148725E+00  1.74388148E-01  6.00488081E+00
  9    9    9      O    8   --   1.26333655E+02  7.99982972E+00 -2.04553657E-01  6.00360253E+00
  10   10   10     O    8   --   1.25097684E+02  7.95528419E+00 -1.12611715E-01  5.95145544E+00
  11   11   11     O    8   --   1.24142044E+02  8.00534416E+00 -2.14195745E-01  5.99651634E+00
  12   12   12     O    8   --   1.12623066E+02  7.96997908E+00 -2.31139482E-02  6.01593049E+00
  13   13   13     O    8   --   1.17069463E+02  7.99964060E+00 -2.80732396E-03  6.01325738E+00
  14   14   14     O    8   --   1.11147126E+02  7.95158777E+00  1.69425966E-01  5.98592458E+00
  15   15   15     O    8   --   1.13747740E+02  8.01828940E+00  2.26500088E-01  5.99483711E+00
  16   16   16     O    8   --   1.12992492E+02  8.06475332E+00  8.41969189E-02  6.03111109E+00
  17   17   17     O    8   --   1.06223367E+02  9.36485045E+00 -1.85927494E-01  7.36979594E+00
  18   18   18     O    8   --   9.85306479E+01  9.34995600E+00  8.42073529E-01  7.40247917E+00
  19   19   19     O    8   --   1.05658950E+02  9.35331726E+00  2.40674001E-02  7.36924205E+00
  20   20   20     O    8   --   1.00054629E+02  9.41160475E+00  1.01843668E-01  7.40435277E+00
  21   21   21     Ca   20  --   8.85371351E+01  1.78050922E+01  1.15524235E-01  8.42190886E+00
  22   22   22     Ca   20  --   8.95478656E+01  1.89413309E+01 -5.58323150E-01  8.39805157E+00
  23   23   23     Ca   20  --   8.88658572E+01  1.80465989E+01 -8.75176754E-01  8.41892237E+00
  24   24   24     Ca   20  --   8.96153899E+01  1.91903421E+01 -4.08182851E-01  8.39935918E+00
  25   25   25     Ga   31  --   6.69232881E+01  2.78181600E+01 -1.36745205E+00  1.12169979E+01
  26   26   26     Ga   31  --   6.59914746E+01  2.77039126E+01 -2.58573373E-01  1.12158528E+01
  27   27   27     Br   35  --   3.07592958E+02  3.57902598E+01  5.99537310E-02  7.58977571E+00
  28   28   28     Br   35  --   2.45201548E+02  3.45107339E+01 -5.64607947E-01  7.77375441E+00
  29   29   29     Br   35  --   2.48949396E+02  3.45091369E+01  2.70083845E-01  7.77611626E+00
  30   30   30     Br   35  --   2.49062048E+02  3.42735249E+01  3.88047225E-01  7.77443649E+00
  31   31   31     Br   35  --   3.22907922E+02  3.87854942E+01  5.53613048E-01  7.58692419E+00
  32   32   32     Br   35  --   2.50114415E+02  3.46848799E+01  7.73219372E-01  7.78542239E+00
  33    --   --    ??   --  --   2.13925530E-01  1.94114240E-04 -8.76951140E-02  1.94943582E-04
  34    --   --    ??   --  --   3.78500711E-01  2.14470398E-04 -1.17600501E-01  2.16392148E-04
  35    --   --    ??   --  --   1.09682708E-01  5.65937141E-05 -2.44265238E-04  5.71513311E-05
  36    --   --    ??   --  --   6.26206666E-02  2.35445650E-05  4.69623027E-03  2.37958146E-05
  37    --   --    ??   --  --   6.97903722E-01  1.79398780E-04  1.89427309E-02  1.81797649E-04
  38    --   --    ??   --  --   5.28548884E-01  9.25258066E-05  1.41156980E-03  9.39524004E-05
------------------------------------------------------------------------------------------------
  Sum                            4.44886722E+03  5.07691560E+02  1.06144141E-11  2.28000006E+02
```

The error bar is the root of the sum of the squares of the two changes in each element's mean. It covers the settings and the choice between these two functionals, and not the choice of how to divide space.

| Element | First run (e) | Lighter settings (e) | HSE06 (e) | ± |
| --- | --- | --- | --- | --- |
| Ca | +1.577 | +1.577 | +1.590 | 0.014 |
| Ga | +1.765 | +1.760 | +1.784 | 0.024 |
| Br | -0.709 | -0.709 | -0.714 | 0.005 |
| O | -0.279 | -0.279 | -0.282 | 0.004 |

Hirshfeld's rule divides space otherwise. It shares the density at each point among the atoms in proportion to their free, neutral densities, and usually gives smaller charges. Here it was applied to the smooth valence density of the first run.

```
* Integrated atomic properties
# Integrable properties 1 to 4
# Id   cp   ncp   Name  Z   mult     Volume            Pop             Lap          electrons
  1    1    1      O    8   --   1.19477537E+02  7.99906495E+00 -1.55879605E-02  6.00171088E+00
  2    2    2      O    8   --   1.13999436E+02  8.00011402E+00 -4.15778686E-02  5.99634499E+00
  3    3    3      O    8   --   1.08952139E+02  7.93164701E+00 -4.82727782E-01  5.95761446E+00
  4    4    4      O    8   --   1.12321615E+02  8.00386023E+00 -3.76100037E-02  6.00414405E+00
  5    5    5      O    8   --   1.37903307E+02  7.98983615E+00 -9.33760718E-03  6.00395909E+00
  6    6    6      O    8   --   1.15483019E+02  7.98114074E+00 -3.22014096E-02  5.98911592E+00
  7    7    7      O    8   --   1.31636422E+02  7.99875700E+00 -2.95363773E-02  6.00461805E+00
  8    8    8      O    8   --   1.10777086E+02  7.98249916E+00 -5.12989675E-02  5.99809072E+00
  9    9    9      O    8   --   1.25365092E+02  7.98834453E+00 -5.68623989E-02  5.99721527E+00
  10   10   10     O    8   --   1.21095847E+02  7.99211853E+00 -8.73365249E-02  5.94624407E+00
  11   11   11     O    8   --   1.22300459E+02  7.96644048E+00 -6.01402443E-04  5.99609831E+00
  12   12   12     O    8   --   1.07184888E+02  7.99234122E+00 -1.71212389E-01  5.98410820E+00
  13   13   13     O    8   --   1.11703179E+02  8.00242028E+00 -1.37395348E-01  5.98874524E+00
  14   14   14     O    8   --   1.14503090E+02  8.01127514E+00  1.32021926E-02  5.99204039E+00
  15   15   15     O    8   --   1.15754926E+02  8.01327691E+00  2.38687620E-03  5.99644159E+00
  16   16   16     O    8   --   1.05365089E+02  7.95801951E+00 -2.35012213E-01  5.98137980E+00
  17   17   17     O    8   --   5.81091401E+01  8.33613212E+00 -2.41817461E+00  6.35500518E+00
  18   18   18     O    8   --   5.74929669E+01  8.42317997E+00 -2.42666595E+00  6.42268711E+00
  19   19   19     O    8   --   5.80104718E+01  8.36937818E+00 -2.42011046E+00  6.35558739E+00
  20   20   20     O    8   --   5.77313736E+01  8.41657811E+00 -2.42329079E+00  6.42242040E+00
  21   21   21     Ca   20  --   1.83783021E+02  1.96639874E+01  3.15215650E+00  9.72533429E+00
  22   22   22     Ca   20  --   1.86385161E+02  2.00779980E+01  3.30563709E+00  9.69959398E+00
  23   23   23     Ca   20  --   2.32396987E+02  1.94695798E+01  3.39748332E+00  9.73248673E+00
  24   24   24     Ca   20  --   1.88348473E+02  2.06941918E+01  3.28667348E+00  9.69884230E+00
  25   25   25     Ga   31  --   1.39681003E+02  3.12668284E+01  2.32042093E+00  1.25615995E+01
  26   26   26     Ga   31  --   1.38732793E+02  2.96654737E+01  2.34601534E+00  1.25630162E+01
  27   27   27     Br   35  --   2.52497468E+02  3.39644474E+01 -6.83455648E-01  7.11224074E+00
  28   28   28     Br   35  --   1.90196491E+02  3.69804229E+01 -1.35387629E+00  7.09226972E+00
  29   29   29     Br   35  --   1.94662632E+02  3.48481613E+01 -1.26514211E+00  7.12687389E+00
  30   30   30     Br   35  --   1.95278874E+02  3.38841824E+01 -1.25459366E+00  7.12485590E+00
  31   31   31     Br   35  --   2.64856559E+02  3.43758508E+01 -6.95200391E-01  7.10817566E+00
  32   32   32     Br   35  --   1.76880676E+02  3.38475444E+01 -1.49516758E+00  7.06114025E+00
------------------------------------------------------------------------------------------------
  Sum                            4.44886722E+03  5.10095093E+02 -5.42470513E-11  2.28000000E+02
```

critic2 took 21.0 s, reading the grids included, with 16 threads (AMD EPYC).

| Element | Valence | Mean N | Hirshfeld charge (e) | Bader charge (e) |
| --- | --- | --- | --- | --- |
| Ca | 10 | 9.714 | +0.286 | +1.577 |
| Ga | 13 | 12.562 | +0.438 | +1.765 |
| Br | 7 | 7.104 | -0.104 | -0.709 |
| O | 6 | 6.070 | -0.070 | -0.279 |

The nominal charges are oxidation states that were assumed with the composition, and not calculated, so they need not be this structure's. Against them the mean Bader charges are Ca +1.58 for +2 (79%), Ga +1.76 for +1 (176%), Br -0.71 for +5 (the opposite sign) and O -0.28 for -2 (14%).

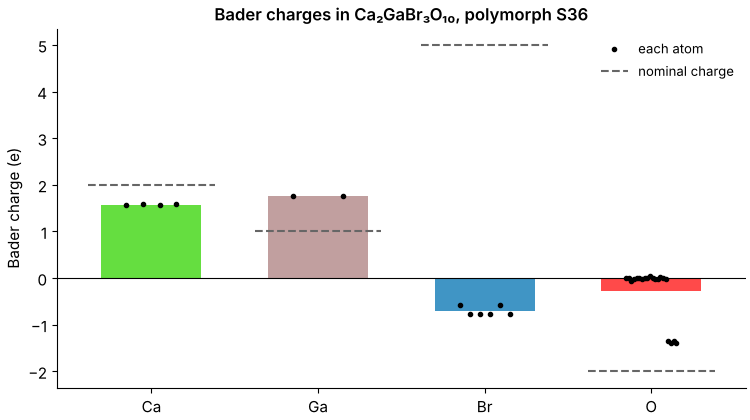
The Bader charge of each atom (dots) and each element's mean (bars), with the assumed nominal charges (dashed).

Neighbours are pairs with no third atom in the sphere that they span, and within 1.2 times either atom's nearest distance, with each distance scaled by the two covalent radii. A contact with under a fifth of the density of the densest one between the same elements is left out, as is one whose line dips twice. Along each pair's straight line the density of all electrons was interpolated, and its least value found. That lies close to the bond critical point of an unbent bond. It is low where closed shells touch, and higher where electrons are shared. Its place divides the distance into two radii.

| Pair | Distance (Å) | In the cell | Least density (e/Å³) | First radius (Å) | Second radius (Å) |
| --- | --- | --- | --- | --- | --- |
| O10–O3 | 1.207 | 1 | 3.742 | 0.60 | 0.60 |
| O1–O11 | 1.208 | 1 | 3.735 | 0.60 | 0.60 |
| O4–O9 | 1.208 | 1 | 3.735 | 0.60 | 0.60 |
| O12–O2 | 1.208 | 1 | 3.738 | 0.60 | 0.60 |
| O14–O7 | 1.208 | 1 | 3.735 | 0.60 | 0.60 |
| O15–O5 | 1.208 | 1 | 3.737 | 0.60 | 0.60 |
| O16–O6 | 1.208 | 1 | 3.735 | 0.60 | 0.60 |
| O13–O8 | 1.209 | 1 | 3.730 | 0.60 | 0.60 |
| Ga2–O18 | 1.826 | 1 | 0.877 | 0.88 | 0.95 |
| Ga1–O20 | 1.828 | 1 | 0.872 | 0.88 | 0.95 |
| Ga2–O17 | 1.848 | 1 | 0.820 | 0.89 | 0.96 |
| Ga1–O19 | 1.849 | 1 | 0.817 | 0.89 | 0.96 |
| Ga1–O17 | 1.885 | 1 | 0.747 | 0.90 | 0.98 |
| Ga2–O19 | 1.886 | 1 | 0.745 | 0.91 | 0.98 |
| Ga1–Br5 | 2.360 | 1 | 0.522 | 1.04 | 1.32 |
| Ga2–Br1 | 2.361 | 1 | 0.521 | 1.04 | 1.32 |
| Ca3–O20 | 2.265 | 1 | 0.343 | 1.13 | 1.13 |
| Ca3–O18 | 2.272 | 1 | 0.337 | 1.14 | 1.14 |
| Ca1–O18 | 2.293 | 1 | 0.314 | 1.15 | 1.15 |
| Ca1–O20 | 2.296 | 1 | 0.312 | 1.15 | 1.15 |
| Ca2–O18 | 2.307 | 1 | 0.310 | 1.15 | 1.15 |
| Ca4–O20 | 2.308 | 1 | 0.308 | 1.15 | 1.15 |
| Ca4–O19 | 2.333 | 1 | 0.280 | 1.17 | 1.17 |
| Ca2–O17 | 2.340 | 1 | 0.275 | 1.17 | 1.17 |
| Ca2–O19 | 2.512 | 1 | 0.191 | 1.23 | 1.28 |
| Ca4–O17 | 2.519 | 1 | 0.188 | 1.23 | 1.28 |
| Ca3–Br6 | 2.783 | 1 | 0.200 | 1.25 | 1.53 |
| Ca3–Br6 | 2.924 | 1 | 0.150 | 1.29 | 1.64 |
| Ca1–Br2 | 2.948 | 1 | 0.147 | 1.30 | 1.65 |
| Ca4–Br2 | 2.965 | 1 | 0.143 | 1.30 | 1.66 |
| Ca1–Br6 | 2.975 | 1 | 0.132 | 1.31 | 1.67 |
| Ca2–Br2 | 2.976 | 1 | 0.140 | 1.31 | 1.67 |
| Ca1–Br3 | 3.009 | 1 | 0.131 | 1.32 | 1.69 |
| Ca1–Br4 | 3.010 | 1 | 0.131 | 1.32 | 1.69 |
| Ca3–Br1 | 3.012 | 1 | 0.132 | 1.33 | 1.69 |
| Ca3–Br5 | 3.014 | 1 | 0.132 | 1.33 | 1.69 |
| Ca4–Br4 | 3.014 | 1 | 0.130 | 1.33 | 1.69 |
| Ca2–Br3 | 3.033 | 1 | 0.125 | 1.33 | 1.70 |
| Ca1–Br2 | 3.072 | 1 | 0.112 | 1.35 | 1.72 |
| Ca4–Br3 | 3.096 | 1 | 0.110 | 1.36 | 1.73 |
| Ca2–Br4 | 3.105 | 1 | 0.108 | 1.37 | 1.74 |
| Ca2–Br4 | 3.178 | 1 | 0.093 | 1.40 | 1.78 |
| Ca4–Br3 | 3.178 | 1 | 0.092 | 1.40 | 1.78 |
| Ca1–Ca2 | 3.996 | 1 | 0.028 | 2.08 | 1.92 |
| Ca1–Ca4 | 4.028 | 1 | 0.028 | 2.09 | 1.93 |

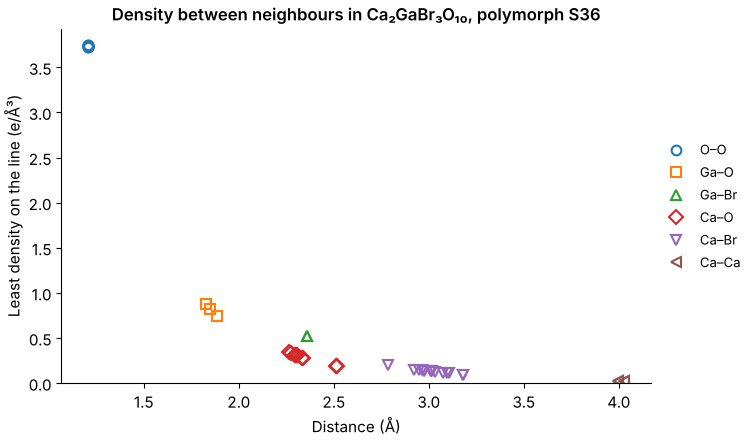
The least electron density on the straight line between each pair of neighbours, against their distance.

This is the density in e/Å³ along the densest contact of each pair of elements, against the share of the way from the first atom to the second.

| Share | O–O, 1.21 Å | Ga–O, 1.83 Å | Ga–Br, 2.36 Å | Ca–O, 2.27 Å | Ca–Br, 2.78 Å | Ca–Ca, 4.03 Å |
| --- | --- | --- | --- | --- | --- | --- |
| 0.15 | 15.3 | 54.2 | 28.8 | 7.86 | 5.82 | 3.09 |
| 0.20 | 7.25 | 26.2 | 9.59 | 5.3 | 3.79 | 1.06 |
| 0.25 | 5.63 | 11.1 | 3.25 | 3.61 | 1.96 | 0.32 |
| 0.30 | 4.94 | 4.68 | 1.32 | 2.11 | 0.911 | 0.103 |
| 0.35 | 4.43 | 2.18 | 0.728 | 1.15 | 0.43 | 0.0456 |
| 0.40 | 4.05 | 1.24 | 0.549 | 0.635 | 0.243 | 0.0317 |
| 0.45 | 3.82 | 0.924 | 0.525 | 0.404 | 0.2 | 0.0286 |
| 0.50 | 3.74 | 0.885 | 0.582 | 0.343 | 0.235 | 0.028 |
| 0.55 | 3.81 | 1.02 | 0.701 | 0.395 | 0.329 | 0.0282 |
| 0.60 | 4.04 | 1.31 | 0.884 | 0.552 | 0.487 | 0.0309 |
| 0.65 | 4.4 | 1.79 | 1.14 | 0.857 | 0.734 | 0.0447 |
| 0.70 | 4.9 | 2.51 | 1.53 | 1.4 | 1.09 | 0.102 |
| 0.75 | 5.58 | 3.55 | 2.52 | 2.32 | 1.64 | 0.319 |
| 0.80 | 7.19 | 4.9 | 6.77 | 3.8 | 3.23 | 1.06 |
| 0.85 | 15.2 | 6.68 | 27 | 5.87 | 12.6 | 3.09 |

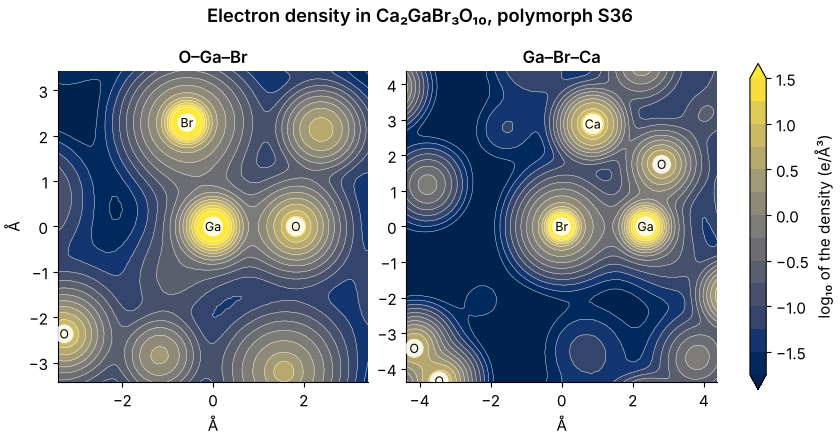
The density of all electrons in planes through O–Ga–Br and Ga–Br–Ca, with contours a quarter of a decade apart. Atoms within 0.35 Å of a plane are labelled.

The electron localisation function, ELF, is near 1 where electrons pair, 0.5 in a uniform gas, and near 0 between closed shells. It was found from the smooth valence orbitals, as the mean of the two spins', on a grid of 36×50×96 points, so it is only qualitative near a nucleus, and means nothing inside the cores. These are its values along the same lines.

| Share | O–O | Ga–O | Ga–Br | Ca–O | Ca–Br | Ca–Ca |
| --- | --- | --- | --- | --- | --- | --- |
| 0.25 | 0.47 | 0.04 | 0.13 | 0.86 | 0.85 | 0.48 |
| 0.30 | 0.59 | 0.10 | 0.18 | 0.84 | 0.71 | 0.08 |
| 0.35 | 0.69 | 0.16 | 0.18 | 0.69 | 0.35 | 0.02 |
| 0.40 | 0.76 | 0.18 | 0.24 | 0.37 | 0.09 | 0.02 |
| 0.45 | 0.80 | 0.22 | 0.44 | 0.14 | 0.10 | 0.02 |
| 0.50 | 0.82 | 0.34 | 0.68 | 0.11 | 0.31 | 0.03 |
| 0.55 | 0.80 | 0.54 | 0.79 | 0.27 | 0.68 | 0.03 |
| 0.60 | 0.76 | 0.72 | 0.82 | 0.57 | 0.83 | 0.02 |
| 0.65 | 0.68 | 0.80 | 0.83 | 0.78 | 0.88 | 0.02 |
| 0.70 | 0.59 | 0.80 | 0.81 | 0.85 | 0.89 | 0.09 |
| 0.75 | 0.47 | 0.75 | 0.76 | 0.86 | 0.88 | 0.51 |

| Pair | Mean ELF where the density is least |
| --- | --- |
| O–O | 0.82 |
| Ga–O | 0.25 |
| Ga–Br | 0.39 |
| Ca–O | 0.09 |
| Ca–Br | 0.06 |
| Ca–Ca | 0.03 |

Its maxima above 0.6 that lie over 0.45 Å from every nucleus mark bonding pairs, lone pairs, or the closed outer shell of an anion or a cation. One this close to a heavy atom can lie inside its core. In a void with almost no density the function is unreliable. Those over 0.5 Å beyond the nearest atom's covalent radius aren't listed. This is the highest beside each site.

| Nearest site | ELF | Fractional position | Distance (Å) | Next nearest | Its distance (Å) |
| --- | --- | --- | --- | --- | --- |
| Br5 | 0.91 | 0.028 0.160 0.260 | 0.84 | Ga1 | 2.73 |
| Br1 | 0.91 | 0.361 0.800 0.260 | 0.87 | Ga2 | 2.71 |
| Br2 | 0.91 | 0.861 0.640 0.719 | 0.87 | O12 | 2.78 |
| Br4 | 0.91 | 0.472 0.000 0.719 | 0.79 | O12 | 2.92 |
| Br3 | 0.90 | 0.111 0.280 0.719 | 0.79 | O8 | 2.99 |
| O10 | 0.90 | 0.917 0.480 0.135 | 0.59 | O3 | 1.63 |
| O6 | 0.90 | 0.194 0.580 0.875 | 0.58 | O16 | 1.61 |
| O1 | 0.90 | 0.778 0.600 0.010 | 0.59 | O11 | 1.62 |
| O13 | 0.90 | 0.806 0.380 0.844 | 0.57 | O8 | 1.62 |
| O15 | 0.90 | 0.333 0.040 0.958 | 0.59 | O5 | 1.63 |
| O4 | 0.90 | 0.389 0.780 0.073 | 0.59 | O9 | 1.62 |
| O9 | 0.90 | 0.083 0.880 0.094 | 0.61 | O4 | 1.65 |
| O11 | 0.90 | 0.778 0.760 0.927 | 0.61 | O1 | 1.64 |
| O2 | 0.90 | 0.833 0.060 0.875 | 0.57 | O12 | 1.59 |
| O8 | 0.90 | 0.444 0.240 0.854 | 0.59 | O13 | 1.59 |
| O12 | 0.90 | 0.111 0.960 0.823 | 0.60 | O2 | 1.62 |
| O14 | 0.90 | 0.028 0.360 0.979 | 0.56 | O7 | 1.60 |
| O7 | 0.90 | 0.278 0.380 0.083 | 0.58 | O14 | 1.62 |
| O5 | 0.90 | 0.694 0.180 0.010 | 0.60 | O15 | 1.60 |
| O16 | 0.90 | 0.444 0.640 0.792 | 0.60 | O6 | 1.63 |
| O3 | 0.90 | 0.694 0.460 0.250 | 0.61 | O10 | 1.64 |
| Br6 | 0.89 | 0.111 0.520 0.385 | 0.83 | Ca3 | 2.20 |
| Ca2 | 0.88 | 0.972 0.860 0.542 | 0.60 | O18 | 2.12 |
| Ca4 | 0.87 | 0.694 0.300 0.542 | 0.65 | O20 | 2.12 |
| O19 | 0.87 | 0.806 0.160 0.490 | 0.59 | Ca4 | 1.82 |
| O17 | 0.87 | 0.194 0.960 0.490 | 0.62 | Ca2 | 1.77 |
| Ca1 | 0.87 | 0.444 0.580 0.573 | 0.59 | O20 | 2.00 |
| Ca3 | 0.87 | 0.389 0.500 0.375 | 0.62 | O20 | 2.17 |
| O18 | 0.86 | 0.583 0.680 0.458 | 0.61 | Ca3 | 1.68 |
| O20 | 0.86 | 0.417 0.420 0.458 | 0.62 | Ca3 | 1.67 |

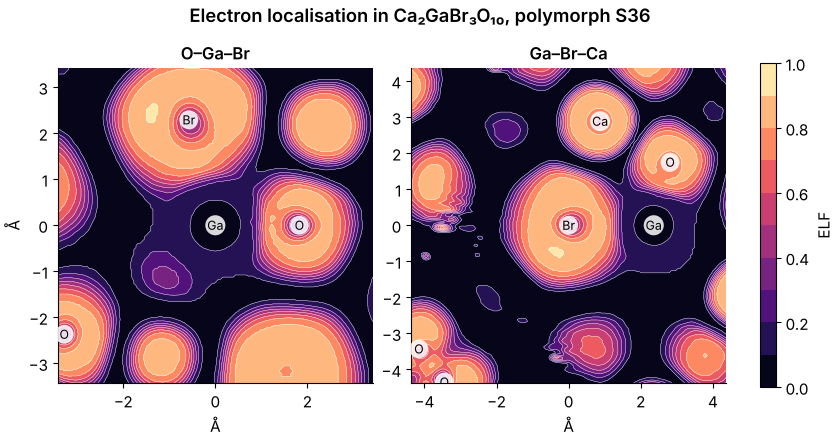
The electron localisation function of the valence electrons in planes through O–Ga–Br and Ga–Br–Ca. Atoms within 0.35 Å of a plane are labelled, and values inside their cores mean nothing. Any specks or ragged edges where the density is low are numerical noise.

VASP averages an electron's electrostatic energy in the smooth density over a small sphere round each nucleus. Between atoms of one element, a lower energy tends to bind the core electrons more tightly. It isn't a core level, which also feels exchange and correlation, and the true shape of the atom's own shells inside its sphere. So calculated core levels can split by more or less. These are VASP's values in eV, with the atoms in order of atomic number.

```
 average (electrostatic) potential at core
       1-126.2139       2-126.0116       3-127.0227       4-126.1971       5-126.1588
       6-126.1256       7-126.1936       8-126.0027       9-126.1896      10-126.9962
      11-126.2212      12-126.0243      13-126.0052      14-126.2001      15-126.1619
      16-126.1409      17-122.8723      18-121.9282      19-122.8744      20-121.9479
      21-102.0162      22-102.1340      23-101.9343      24-102.1135      25-119.5638
      26-119.5643      27 -69.0647      28 -68.8258      29 -68.4106      30 -68.4186
      31 -69.0354      32 -68.7472
```

| Site | Energy at the core (eV) | Below the element's mean (eV) | Madelung potential of the Bader charges (V) | Of the nominal charges (V) |
| --- | --- | --- | --- | --- |
| Ca1 | -102.016 | -0.03 | -11.36 | +73.24 |
| Ca2 | -102.134 | +0.08 | -11.49 | +67.54 |
| Ca3 | -101.934 | -0.12 | -10.83 | +55.97 |
| Ca4 | -102.114 | +0.06 | -11.50 | +67.54 |
| Ga1 | -119.564 | 0.00 | -16.45 | +65.36 |
| Ga2 | -119.564 | 0.00 | -16.47 | +65.23 |
| Br1 | -69.065 | +0.31 | +6.18 | -5.34 |
| Br2 | -68.826 | +0.08 | +7.43 | +23.56 |
| Br3 | -68.411 | -0.34 | +6.72 | +16.14 |
| Br4 | -68.419 | -0.33 | +6.73 | +16.09 |
| Br5 | -69.035 | +0.29 | +6.14 | -3.46 |
| Br6 | -68.747 | 0.00 | +9.01 | +49.52 |
| O1 | -126.214 | +0.74 | -2.09 | -103.42 |
| O2 | -126.012 | +0.54 | -2.60 | -71.21 |
| O3 | -127.023 | +1.55 | +1.32 | -11.74 |
| O4 | -126.197 | +0.72 | -2.02 | -84.61 |
| O5 | -126.159 | +0.68 | -2.05 | -98.02 |
| O6 | -126.126 | +0.65 | -2.63 | -70.72 |
| O7 | -126.194 | +0.72 | -1.69 | -92.62 |
| O8 | -126.003 | +0.53 | -2.58 | -68.87 |
| O9 | -126.190 | +0.72 | -2.13 | -65.60 |
| O10 | -126.996 | +1.52 | -1.38 | -38.86 |
| O11 | -126.221 | +0.75 | -2.37 | -102.10 |
| O12 | -126.024 | +0.55 | -2.31 | -40.33 |
| O13 | -126.005 | +0.53 | -2.35 | -47.98 |
| O14 | -126.200 | +0.73 | -2.25 | -103.61 |
| O15 | -126.162 | +0.69 | -2.44 | -101.30 |
| O16 | -126.141 | +0.67 | -1.89 | -36.44 |
| O17 | -122.872 | -2.60 | +20.05 | +101.09 |
| O18 | -121.928 | -3.55 | +19.61 | +110.63 |
| O19 | -122.874 | -2.60 | +20.07 | +101.35 |
| O20 | -121.948 | -3.53 | +19.65 | +110.46 |

The Madelung potentials are Ewald sums over point charges at the other nuclei. A higher one binds electrons more tightly, but it leaves out the atom's own charge and the shapes of its neighbours, so it need not follow small shifts. Their energy, E = ½ Σ qV, is -4.20 eV per atom with the Bader charges and 40.15 with the nominal ones.

## Optical properties of Ca2GaBr3O10 in polymorph S36

It is one ordered structure, in space group P1.

#### Set-up

The cell has 32 atoms, and these vectors in Å, which fix the axes x, y and z and all fractional coordinates: a₁ = (5.5096, 0.0003, 0.0115); a₂ = (-2.7238, 7.9304, 0.0175); a₃ = (-0.0005, -2.8358, 15.0795). The ground state is that of r²SCAN+rVV10 in VASP, at 600 eV on a 3×2×1 mesh, with 228 valence electrons. No Hubbard U is added. The spins are in the lowest collinear order that was found for a cell of 32 atoms, with opposed sublattices.

```
       N       E                     dE             d eps       ncg     rms          rms(c)
DAV:   1     0.328214577383E+04    0.32821E+04   -0.10973E+05  2384   0.171E+03
DAV:   2     0.227623026284E+03   -0.30545E+04   -0.29495E+04  3248   0.691E+02
DAV:   3    -0.340815999091E+03   -0.56844E+03   -0.54936E+03  3952   0.314E+02
DAV:   4    -0.386593832104E+03   -0.45778E+02   -0.42608E+02  3992   0.111E+02
DAV:   5    -0.390829026052E+03   -0.42352E+01   -0.40272E+01  4152   0.245E+01
DAV:   6    -0.391266500353E+03   -0.43747E+00   -0.42615E+00  3984   0.728E+00    0.318E+01
DAV:   7    -0.305853923236E+03    0.85413E+02   -0.20387E+01  3848   0.335E+01    0.231E+01
DAV:   8    -0.300557709192E+03    0.52962E+01   -0.42486E+01  4368   0.329E+01    0.186E+01
DAV:   9    -0.301268616593E+03   -0.71091E+00   -0.56323E+00  3592   0.995E+00    0.166E+01
DAV:  10    -0.301059604691E+03    0.20901E+00   -0.59073E+00  4016   0.148E+01    0.991E+00
DAV:  11    -0.300760268908E+03    0.29934E+00   -0.31543E+00  3536   0.726E+00    0.532E+00
DAV:  12    -0.300574185777E+03    0.18608E+00   -0.51798E-01  4144   0.367E+00    0.387E+00
DAV:  13    -0.300446111171E+03    0.12807E+00   -0.38584E-01  4480   0.283E+00    0.210E+00
DAV:  14    -0.300405496049E+03    0.40615E-01   -0.60562E-02  4000   0.119E+00    0.147E+00
DAV:  15    -0.300322406064E+03    0.83090E-01   -0.12108E-01  4040   0.267E+00    0.598E-01
DAV:  16    -0.300318735611E+03    0.36705E-02   -0.57556E-02  3664   0.928E-01    0.620E-01
DAV:  17    -0.300284970075E+03    0.33766E-01   -0.33794E-02  3800   0.107E+00    0.556E-01
DAV:  18    -0.300276308701E+03    0.86614E-02   -0.18934E-02  4064   0.846E-01    0.664E-01
DAV:  19    -0.300272686001E+03    0.36227E-02   -0.10520E-02  3920   0.604E-01    0.544E-01
DAV:  20    -0.300268643888E+03    0.40421E-02   -0.99538E-03  3952   0.540E-01    0.294E-01
DAV:  21    -0.300268593765E+03    0.50123E-04   -0.29767E-03  3824   0.246E-01    0.193E-01
DAV:  22    -0.300268393850E+03    0.19991E-03   -0.12124E-03  4016   0.180E-01    0.878E-02
DAV:  23    -0.300268452710E+03   -0.58860E-04   -0.59256E-04  4064   0.120E-01    0.487E-02
DAV:  24    -0.300268439739E+03    0.12971E-04   -0.83054E-05  3320   0.570E-02    0.387E-02
DAV:  25    -0.300268423691E+03    0.16048E-04   -0.32066E-05  2600   0.347E-02    0.226E-02
DAV:  26    -0.300268419696E+03    0.39946E-05   -0.27336E-05  2384   0.394E-02
   1 F= -.30026842E+03 E0= -.30026842E+03  d E =-.316135E-23  mag=     4.0000
```

Its density was then held while many empty bands were found on other meshes. ε₂ is the sum of the squared dipoles of all the vertical transitions at each energy, integrated by tetrahedra, and ε₁ follows from it by the Kramers–Kronig relation. This treats electrons and holes as independent, so it has no excitons, no local fields and no transitions that need a phonon. These are the optical run's main settings.

```
ENCUT = 600
NBANDS = 307
ISMEAR = -5
SIGMA = 0.03
ISPIN = 2
METAGGA = R2SCAN
LUSE_VDW = True
BPARAM = 11.95
CPARAM = 0.0093
ICHARG = 11
LOPTICS = True
OMEGAMAX = 120
NEDOS = 12001
CSHIFT = 1e-06
```

#### Convergence

On the 3×2×2 mesh VASP's real part begins with the static tensor:

```
  frequency dependent      REAL DIELECTRIC FUNCTION (independent particle, no local field effects) density-density
     E(ev)        X           Y           Z          XY          YZ          ZX
    0.000000    2.767393    2.757762    2.816006   -0.022319    0.002535   -0.101682
```

On the 4×3×2 mesh VASP's real part begins with the static tensor:

```
  frequency dependent      REAL DIELECTRIC FUNCTION (independent particle, no local field effects) density-density
     E(ev)        X           Y           Z          XY          YZ          ZX
    0.000000    2.730518    2.705067    2.766411    0.015489   -0.025190   -0.072549
```

| Mesh | Distinct points | Bands | Complete to (eV) | Least direct gap (eV) | ε₁(0) along x | Along y | Along z | Mean |
| --- | --- | --- | --- | --- | --- | --- | --- | --- |
| 3×2×2 | 8 | 320 | 26.45 | 2.090 | 2.767 | 2.758 | 2.816 | 2.780 |
| 4×3×2 | 14 | 320 | 26.5 | 2.104 | 2.731 | 2.705 | 2.766 | 2.734 |

A run is complete up to its top band's lowest level, measured from the valence top. VASP rounds the number of bands up to suit its processors, so two meshes can have unlike numbers. The finer mesh is the one used from here on. As a check, the static limit was also summed directly from the dipoles at the mesh's points, as ε = 1 + (8π e²/V) Σ w r²/ΔE, where r² is the squared dipole as a mean over x, y and z, with e² = 14.400 eV Å, V = 659.25 Å³ and w each point's weight with its spins. That gives 2.719, against 2.734 from VASP. Up to 24 eV, where both runs are complete, this sum is 2.631 on the coarser mesh and 2.629 on the finer. The table shows how this sum and the oscillator strengths build up with the transitions' energy.

| Up to (eV) | ε₁(0) so far | Electrons' worth of strength |
| --- | --- | --- |
| 3 | 1.015 | 0.05 |
| 4 | 1.054 | 0.27 |
| 5 | 1.074 | 0.47 |
| 6 | 1.144 | 1.52 |
| 7 | 1.280 | 4.30 |
| 8 | 1.638 | 14.12 |
| 9 | 1.858 | 21.65 |
| 10 | 2.002 | 27.82 |
| 12 | 2.197 | 39.04 |
| 14 | 2.331 | 49.81 |
| 16 | 2.444 | 62.07 |
| 18 | 2.517 | 72.09 |
| 20 | 2.573 | 81.68 |
| 22 | 2.606 | 88.73 |
| 24 | 2.629 | 94.40 |
| 26 | 2.648 | 100.18 |
| 28 | 2.683 | 112.40 |
| 30 | 2.703 | 120.50 |
| all | 2.719 | 129.30 |

A complete set of bands would give about the cell's 228 electrons, so 99 are missing, all in transitions above 26.5 eV. One electron's strength at the energy ΔE adds (4π e² ħ²/mV)/ΔE² = 2.09 eV²/ΔE² to the static permittivity. So the permittivity here is too low, by at most 99 × 2.09/26.5² = 0.29, and by less as far as those transitions lie higher.

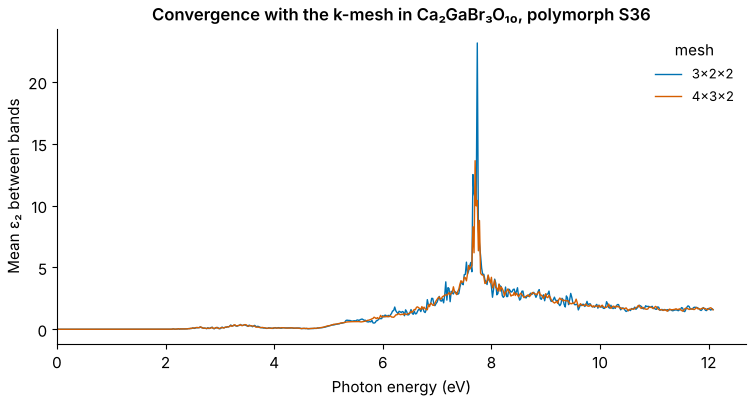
The mean ε₂ of transitions between bands on each k-mesh, as calculated, with no shift and no further smoothing.

#### The gap

The band edges were sought on the finer mesh and in a further run at the held density, at Γ and at the band edges' own points. These are VASP's levels in eV round the gap, where the edges and the least direct gap lie.

```
 spin component 1
 k-point     2 :       0.0000   -0.5000    0.5000
  band No.  band energies     occupation
    115      -0.5655      1.00000
    116      -0.4619      1.00000
    117       1.6278      0.00000
    118       1.6788      0.00000
 spin component 1
 k-point     4 :       0.0000    0.0000    0.0000
  band No.  band energies     occupation
    115      -0.5480      1.00000
    116      -0.5135      1.00000
    117       1.6263      0.00000
    118       1.6850      0.00000
```

So r²SCAN+rVV10 has the valence top at (0, -0.5, 0.5), spin 1 and the conduction bottom at Γ, spin 1, and its gap is 1.6263 − (-0.4619) = 2.088 eV. The least direct gap is 2.090 eV, at (0, -0.5, 0.5), spin 1.

A semilocal functional tends to make gaps too narrow, so the levels were calculated again in the hybrid HSE06. A gap needs fewer k-points than a spectrum does. It was run at 500 eV on a 3×2×1 mesh, with the band edges' own points added at no weight where the mesh lacks them. r²SCAN was run first with the same settings and no rVV10, to give the starting orbitals and a gap to compare with.

```
 spin component 1
 k-point     1 :       0.0000    0.0000    0.0000
  band No.  band energies     occupation
    115      -0.5478      1.00000
    116      -0.5054      1.00000
    117       1.6224      0.00000
    118       1.6821      0.00000
 k-point     2 :       0.3333    0.0000    0.0000
  band No.  band energies     occupation
    115      -0.5875      1.00000
    116      -0.5104      1.00000
    117       1.6304      0.00000
    118       1.7157      0.00000
 k-point     3 :       0.0000    0.5000    0.0000
  band No.  band energies     occupation
    115      -0.5648      1.00000
    116      -0.4515      1.00000
    117       1.6242      0.00000
    118       1.6765      0.00000
 k-point     4 :       0.3333    0.5000    0.0000
  band No.  band energies     occupation
    115      -0.5832      1.00000
    116      -0.4975      1.00000
    117       1.6293      0.00000
    118       1.7171      0.00000
 k-point     5 :       0.0000   -0.5000    0.5000
  band No.  band energies     occupation
    115      -0.5677      1.00000
    116      -0.4512      1.00000
    117       1.6239      0.00000
    118       1.6765      0.00000
 k-point     6 :       0.0000    0.3333    0.0000
  band No.  band energies     occupation
    115      -0.5629      1.00000
    116      -0.4666      1.00000
    117       1.6237      0.00000
    118       1.6781      0.00000
 spin component 2
 k-point     1 :       0.0000    0.0000    0.0000
  band No.  band energies     occupation
    111      -0.6266      1.00000
    112      -0.4908      1.00000
    113       2.1853      0.00000
    114       2.2800      0.00000
 k-point     2 :       0.3333    0.0000    0.0000
  band No.  band energies     occupation
    111      -0.6120      1.00000
    112      -0.5195      1.00000
    113       2.2380      0.00000
    114       2.3497      0.00000
 k-point     3 :       0.0000    0.5000    0.0000
  band No.  band energies     occupation
    111      -0.6085      1.00000
    112      -0.4552      1.00000
    113       2.2151      0.00000
    114       2.3002      0.00000
 k-point     4 :       0.3333    0.5000    0.0000
  band No.  band energies     occupation
    111      -0.6317      1.00000
    112      -0.4863      1.00000
    113       2.2295      0.00000
    114       2.3381      0.00000
 k-point     5 :       0.0000   -0.5000    0.5000
  band No.  band energies     occupation
    111      -0.6082      1.00000
    112      -0.4550      1.00000
    113       2.2149      0.00000
    114       2.3010      0.00000
 k-point     6 :       0.0000    0.3333    0.0000
  band No.  band energies     occupation
    111      -0.6089      1.00000
    112      -0.4688      1.00000
    113       2.2073      0.00000
    114       2.2945      0.00000
```

Its gap is 1.6224 − (-0.4512) = 2.074 eV, and its least direct gap among these few points 2.075 eV. The hybrid then took these settings and cycles.

```
ENCUT = 500
NBANDS = 128
ISPIN = 2
GGA = PE
LHFCALC = True
HFSCREEN = 0.20787
PRECFOCK = Fast
```

```
       N       E                     dE             d eps       ncg     rms          rms(c)
DAV:   1    -0.227453586431E+03   -0.22745E+03   -0.29033E+00  5000   0.160E+01    0.297E+00
DAV:   2    -0.227519247319E+03   -0.65661E-01   -0.49418E-01  4576   0.399E+00    0.262E+00
DAV:   3    -0.227523741549E+03   -0.44942E-02   -0.41105E-02  5184   0.104E+00    0.226E+00
DAV:   4    -0.227523090626E+03    0.65092E-03   -0.32896E-03  3608   0.401E-01    0.178E+00
DAV:   5    -0.227522808358E+03    0.28227E-03   -0.24467E-03  3064   0.286E-01    0.136E+00
DAV:   6    -0.227522859446E+03   -0.51088E-04   -0.11527E-03  2416   0.201E-01    0.105E+00
DAV:   7    -0.227522901164E+03   -0.41718E-04   -0.43790E-04  1840   0.175E-01
   1 F= -.22752290E+03 E0= -.22752290E+03  d E =-.110747E-13  mag=     4.0000
```

These are its levels at every point that was run.

```
 spin component 1
 k-point     1 :       0.0000    0.0000    0.0000
  band No.  band energies     occupation
    115      -1.1790      1.00000
    116      -1.0491      1.00000
    117       2.3606      0.00000
    118       2.4189      0.00000
 k-point     2 :       0.3333    0.0000    0.0000
  band No.  band energies     occupation
    115      -1.1895      1.00000
    116      -1.0837      1.00000
    117       2.3709      0.00000
    118       2.4651      0.00000
 k-point     3 :       0.0000    0.5000    0.0000
  band No.  band energies     occupation
    115      -1.2285      1.00000
    116      -1.0287      1.00000
    117       2.3615      0.00000
    118       2.4108      0.00000
 k-point     4 :       0.3333    0.5000    0.0000
  band No.  band energies     occupation
    115      -1.1380      1.00000
    116      -1.0441      1.00000
    117       2.3700      0.00000
    118       2.4656      0.00000
 k-point     5 :       0.0000   -0.5000    0.5000
  band No.  band energies     occupation
    115      -1.2285      1.00000
    116      -1.0287      1.00000
    117       2.3613      0.00000
    118       2.4108      0.00000
 k-point     6 :       0.0000    0.3333    0.0000
  band No.  band energies     occupation
    115      -1.2208      1.00000
    116      -1.0466      1.00000
    117       2.3612      0.00000
    118       2.4130      0.00000
 spin component 2
 k-point     1 :       0.0000    0.0000    0.0000
  band No.  band energies     occupation
    111      -1.1832      1.00000
    112      -1.0456      1.00000
    113       2.9170      0.00000
    114       3.0194      0.00000
 k-point     2 :       0.3333    0.0000    0.0000
  band No.  band energies     occupation
    111      -1.1938      1.00000
    112      -1.0854      1.00000
    113       2.9810      0.00000
    114       3.1037      0.00000
 k-point     3 :       0.0000    0.5000    0.0000
  band No.  band energies     occupation
    111      -1.2358      1.00000
    112      -1.0301      1.00000
    113       2.9526      0.00000
    114       3.0398      0.00000
 k-point     4 :       0.3333    0.5000    0.0000
  band No.  band energies     occupation
    111      -1.1419      1.00000
    112      -1.0380      1.00000
    113       2.9666      0.00000
    114       3.0910      0.00000
 k-point     5 :       0.0000   -0.5000    0.5000
  band No.  band energies     occupation
    111      -1.2351      1.00000
    112      -1.0300      1.00000
    113       2.9524      0.00000
    114       3.0408      0.00000
 k-point     6 :       0.0000    0.3333    0.0000
  band No.  band energies     occupation
    111      -1.2251      1.00000
    112      -1.0472      1.00000
    113       2.9431      0.00000
    114       3.0344      0.00000
```

The valence top lies at (0, 0.5, 0) in spin 1 and the conduction bottom at Γ in spin 1, so the gap is 2.3606 − (-1.0287) = 3.389 eV. Among these points the least direct gap is 3.390 eV, at (0, -0.5, 0.5). At the same settings the hybrid thus changes the gap by +1.316 eV. Those settings, with no rVV10, a lower cutoff and fewer points, take the gap from r²SCAN+rVV10's 2.088 to 2.074 eV, which no error bar here covers. Against the gap of the spectrum's own bands, HSE06's lies 3.3893 − 2.0882 = 1.3011 eV higher. Moving all their empty levels up by that puts their least direct gap at 2.090 + 1.301 = 3.39 eV.

These are the gaps within each spin, from the levels of those two runs.

| Spin | r²SCAN (eV) | HSE06 (eV) | Change |
| --- | --- | --- | --- |
| 1 | 2.074 | 3.389 | +1.315 |
| 2 | 2.640 | 3.947 | +1.307 |

For an error bar both were run again on a 2×2×1 mesh. First r²SCAN, then HSE06:

```
 spin component 1
 k-point     5 :       0.0000   -0.5000    0.5000
  band No.  band energies     occupation
    115      -0.5672      1.00000
    116      -0.4493      1.00000
    117       1.6227      0.00000
    118       1.6754      0.00000
 spin component 1
 k-point     1 :       0.0000    0.0000    0.0000
  band No.  band energies     occupation
    115      -0.5472      1.00000
    116      -0.5035      1.00000
    117       1.6212      0.00000
    118       1.6809      0.00000
```

```
 spin component 2
 k-point     4 :       0.5000    0.5000    0.0000
  band No.  band energies     occupation
    111      -1.1571      1.00000
    112      -0.9926      1.00000
    113       2.9601      0.00000
    114       3.1491      0.00000
 spin component 1
 k-point     1 :       0.0000    0.0000    0.0000
  band No.  band energies     occupation
    115      -1.1783      1.00000
    116      -1.0508      1.00000
    117       2.3593      0.00000
    118       2.4177      0.00000
```

Here the gaps are 1.6212 − (-0.4493) = 2.071 eV and 2.3593 − (-0.9926) = 3.352 eV, so the hybrid's change is +1.281 eV. HSE06's gaps on the two meshes differ by |3.3893 − 3.3519| = 0.0374 eV.

Heavy atoms' orbitals make up part of the band edges, but the run with spin–orbit coupling gave no result, because the electrons didn't settle.

#### Which transitions are allowed

A transition's oscillator strength along an axis is f = ΔE |r|² / (ħ²/2m), with r the dipole between its two states, read from VASP's file WAVEDER. It is added up over degenerate levels, for one spin. ħ²/2m is 3.810 eV Å². Here and below, physical constants are CODATA's. V1 is the highest filled band and C1 the lowest empty one. Here a transition counts as allowed if f reaches 0.05 along some axis, as forbidden if it stays under 0.001, and as weak in between. These are the lowest at the points of the further run, among those from at most the 11 highest filled bands to at most the 7 lowest empty ones, with r²SCAN+rVV10's own energies.

At (0, 0.333, 0.5):

| ΔE (eV) | Spin | From | To | r² along x, y, z (Å²) | f along x | f along y | f along z | Kind |
| --- | --- | --- | --- | --- | --- | --- | --- | --- |
| 2.104 | 1 | V1 (O p 53% and Br p 44%) | C1 (O p 96%) | 0.0007, 0.0007, 0.0006 | 0.0004 | 0.0004 | 0.0003 | forbidden |
| 2.157 | 1 | V1 (O p 53% and Br p 44%) | C2 (O p 97%) | 0.0006, 0.0012, 0.0004 | 0.0004 | 0.0007 | 0.0003 | forbidden |
| 2.191 | 1 | V2 (O p 78% and Br p 19%) | C1 (O p 96%) | 0.0001, 0.0002, 0.0001 | 0.0001 | 0.0001 | 0.0001 | forbidden |
| 2.244 | 1 | V2 (O p 78% and Br p 19%) | C2 (O p 97%) | 0.0001, 0.0003, 0.0002 | 0.0001 | 0.0002 | 0.0001 | forbidden |
| 2.250 | 1 | V3 (O p 89%) | C1 (O p 96%) | 0.0020, 0.0009, 0.0001 | 0.0012 | 0.0005 | 0.0000 | weak |
| 2.293 | 1 | V4 (O p 85% and Br p 13%) | C1 (O p 96%) | 0.0001, 0.0000, 0.0000 | 0.0001 | 0.0000 | 0.0000 | forbidden |
| 2.303 | 1 | V3 (O p 89%) | C2 (O p 97%) | 0.0001, 0.0007, 0.0009 | 0.0001 | 0.0004 | 0.0005 | forbidden |
| 2.346 | 1 | V4 (O p 85% and Br p 13%) | C2 (O p 97%) | 0.0002, 0.0001, 0.0004 | 0.0001 | 0.0001 | 0.0002 | forbidden |
| 2.375 | 1 | V5 (O p 89%) | C1 (O p 96%) | 0.0005, 0.0002, 0.0001 | 0.0003 | 0.0001 | 0.0001 | forbidden |
| 2.409 | 1 | V6 (O p 62% and Br p 35%) | C1 (O p 96%) | 0.0013, 0.0001, 0.0040 | 0.0008 | 0.0001 | 0.0025 | weak |
| 2.428 | 1 | V5 (O p 89%) | C2 (O p 97%) | 0.0012, 0.0002, 0.0003 | 0.0007 | 0.0001 | 0.0002 | forbidden |
| 2.447 | 1 | V7 (O p 76% and Br p 21%) | C1 (O p 96%) | 0.0011, 0.0010, 0.0043 | 0.0007 | 0.0006 | 0.0028 | weak |

At (0, -0.5, 0.5):

| ΔE (eV) | Spin | From | To | r² along x, y, z (Å²) | f along x | f along y | f along z | Kind |
| --- | --- | --- | --- | --- | --- | --- | --- | --- |
| 2.090 | 1 | V1 (O p 51% and Br p 46%) | C1 (O p 96%) | 0.0000, 0.0000, 0.0001 | 0.0000 | 0.0000 | 0.0000 | forbidden |
| 2.141 | 1 | V1 (O p 51% and Br p 46%) | C2 (O p 97%) | 0.0004, 0.0020, 0.0003 | 0.0002 | 0.0011 | 0.0002 | weak |
| 2.193 | 1 | V2 (O p 80% and Br p 18%) | C1 (O p 96%) | 0.0000, 0.0002, 0.0000 | 0.0000 | 0.0001 | 0.0000 | forbidden |
| 2.244 | 1 | V2 (O p 80% and Br p 18%) | C2 (O p 97%) | 0.0001, 0.0002, 0.0002 | 0.0001 | 0.0001 | 0.0001 | forbidden |
| 2.246 | 1 | V3 (O p 90%) | C1 (O p 96%) | 0.0022, 0.0010, 0.0000 | 0.0013 | 0.0006 | 0.0000 | weak |
| 2.297 | 1 | V3 (O p 90%) | C2 (O p 97%) | 0.0002, 0.0009, 0.0008 | 0.0001 | 0.0005 | 0.0005 | forbidden |
| 2.306 | 1 | V4 (O p 89%) | C1 (O p 96%) | 0.0003, 0.0000, 0.0000 | 0.0002 | 0.0000 | 0.0000 | forbidden |
| 2.357 | 1 | V4 (O p 89%) | C2 (O p 97%) | 0.0003, 0.0002, 0.0003 | 0.0002 | 0.0001 | 0.0002 | forbidden |
| 2.369 | 1 | V5 (O p 91%) | C1 (O p 96%) | 0.0002, 0.0001, 0.0001 | 0.0001 | 0.0001 | 0.0001 | forbidden |
| 2.421 | 1 | V5 (O p 91%) | C2 (O p 97%) | 0.0010, 0.0005, 0.0006 | 0.0006 | 0.0003 | 0.0003 | forbidden |
| 2.431 | 1 | V6 (O p 67% and Br p 30%) | C1 (O p 96%) | 0.0004, 0.0007, 0.0004 | 0.0002 | 0.0004 | 0.0003 | forbidden |
| 2.460 | 1 | V7 (O p 85% and Br p 13%) | C1 (O p 96%) | 0.0026, 0.0001, 0.0061 | 0.0017 | 0.0001 | 0.0040 | weak |

At (0, 0.333, 0):

| ΔE (eV) | Spin | From | To | r² along x, y, z (Å²) | f along x | f along y | f along z | Kind |
| --- | --- | --- | --- | --- | --- | --- | --- | --- |
| 2.104 | 1 | V1 (O p 53% and Br p 44%) | C1 (O p 96%) | 0.0005, 0.0007, 0.0010 | 0.0003 | 0.0004 | 0.0006 | forbidden |
| 2.157 | 1 | V1 (O p 53% and Br p 44%) | C2 (O p 97%) | 0.0002, 0.0012, 0.0005 | 0.0001 | 0.0007 | 0.0003 | forbidden |
| 2.189 | 1 | V2 (O p 78% and Br p 19%) | C1 (O p 96%) | 0.0009, 0.0004, 0.0002 | 0.0005 | 0.0003 | 0.0001 | forbidden |
| 2.242 | 1 | V2 (O p 78% and Br p 19%) | C2 (O p 97%) | 0.0005, 0.0001, 0.0023 | 0.0003 | 0.0000 | 0.0013 | weak |
| 2.252 | 1 | V3 (O p 89%) | C1 (O p 96%) | 0.0000, 0.0001, 0.0006 | 0.0000 | 0.0001 | 0.0003 | forbidden |
| 2.293 | 1 | V4 (O p 85% and Br p 13%) | C1 (O p 96%) | 0.0003, 0.0000, 0.0000 | 0.0002 | 0.0000 | 0.0000 | forbidden |
| 2.305 | 1 | V3 (O p 89%) | C2 (O p 97%) | 0.0003, 0.0002, 0.0018 | 0.0002 | 0.0001 | 0.0011 | weak |
| 2.346 | 1 | V4 (O p 85% and Br p 13%) | C2 (O p 97%) | 0.0016, 0.0001, 0.0013 | 0.0010 | 0.0001 | 0.0008 | weak |
| 2.375 | 1 | V5 (O p 89%) | C1 (O p 96%) | 0.0003, 0.0010, 0.0011 | 0.0002 | 0.0006 | 0.0007 | forbidden |
| 2.407 | 1 | V6 (O p 64% and Br p 33%) | C1 (O p 96%) | 0.0014, 0.0005, 0.0008 | 0.0009 | 0.0003 | 0.0005 | forbidden |
| 2.428 | 1 | V5 (O p 89%) | C2 (O p 97%) | 0.0007, 0.0022, 0.0022 | 0.0004 | 0.0014 | 0.0014 | weak |
| 2.439 | 1 | V7 (O p 73% and Br p 24%) | C1 (O p 96%) | 0.0038, 0.0020, 0.0053 | 0.0025 | 0.0013 | 0.0034 | weak |

At Γ:

| ΔE (eV) | Spin | From | To | r² along x, y, z (Å²) | f along x | f along y | f along z | Kind |
| --- | --- | --- | --- | --- | --- | --- | --- | --- |
| 2.140 | 1 | V1 (O p 61% and Br p 36%) | C1 (O p 96%) | 0.0015, 0.0000, 0.0059 | 0.0008 | 0.0000 | 0.0033 | weak |
| 2.174 | 1 | V2 (O p 68% and Br p 29%) | C1 (O p 96%) | 0.0008, 0.0000, 0.0006 | 0.0005 | 0.0000 | 0.0003 | forbidden |
| 2.199 | 1 | V1 (O p 61% and Br p 36%) | C2 (O p 97%) | 0.0000, 0.0001, 0.0028 | 0.0000 | 0.0001 | 0.0016 | weak |
| 2.233 | 1 | V2 (O p 68% and Br p 29%) | C2 (O p 97%) | 0.0002, 0.0000, 0.0021 | 0.0001 | 0.0000 | 0.0012 | weak |
| 2.242 | 1 | V3 (O p 69% and Br p 29%) | C1 (O p 96%) | 0.0000, 0.0002, 0.0021 | 0.0000 | 0.0001 | 0.0012 | weak |
| 2.268 | 1 | V4 (O p 77% and Br p 21%) | C1 (O p 96%) | 0.0002, 0.0001, 0.0000 | 0.0001 | 0.0000 | 0.0000 | forbidden |
| 2.300 | 1 | V3 (O p 69% and Br p 29%) | C2 (O p 97%) | 0.0001, 0.0002, 0.0035 | 0.0000 | 0.0001 | 0.0021 | weak |
| 2.314 | 1 | V5 (O p 60% and Br p 37%) | C1 (O p 96%) | 0.0014, 0.0000, 0.0002 | 0.0009 | 0.0000 | 0.0001 | forbidden |
| 2.327 | 1 | V4 (O p 77% and Br p 21%) | C2 (O p 97%) | 0.0011, 0.0000, 0.0005 | 0.0007 | 0.0000 | 0.0003 | forbidden |
| 2.373 | 1 | V5 (O p 60% and Br p 37%) | C2 (O p 97%) | 0.0006, 0.0028, 0.0009 | 0.0004 | 0.0017 | 0.0005 | weak |
| 2.380 | 1 | V6 (O p 79% and Br p 19%) | C1 (O p 96%) | 0.0009, 0.0016, 0.0007 | 0.0006 | 0.0010 | 0.0004 | weak |
| 2.414 | 1 | V7 (O p 70% and Br p 27%) | C1 (O p 96%) | 0.0007, 0.0004, 0.0015 | 0.0005 | 0.0003 | 0.0010 | forbidden |

The lowest transition, at (0, -0.5, 0.5), goes from O p 51% and Br p 46% to O p 96%. It is forbidden. None of the transitions listed is allowed.

#### The spectrum

These are rows of VASP's imaginary part, every 0.1 eV and then every 0.5, on the 4×3×2 mesh, from just under the gap, before any shift.

```
  frequency dependent IMAGINARY DIELECTRIC FUNCTION (independent particle, no local field effects) density-density
     E(ev)      X         Y         Z        XY        YZ        ZX
    1.800000    0.000000    0.000000    0.000000    0.000000    0.000000    0.000000
    1.900000    0.000000    0.000000    0.000000    0.000000    0.000000    0.000000
    2.000000    0.000000    0.000000    0.000000    0.000000    0.000000    0.000000
    2.100000    0.000000    0.000000    0.000000    0.000000    0.000000    0.000000
    2.200000    0.010789    0.013455    0.014631    0.002953   -0.002121   -0.001399
    2.300000    0.025171    0.008561    0.022012    0.007731    0.005121    0.010665
    2.400000    0.032341    0.033257    0.048222    0.000247    0.005370    0.024045
    2.500000    0.112735    0.063806    0.125708    0.010121    0.002939    0.069922
    2.600000    0.140032    0.037585    0.160896    0.015676    0.010544   -0.013365
    2.700000    0.103448    0.051182    0.092587    0.024841   -0.024354   -0.026936
    2.800000    0.074487    0.049991    0.059382    0.018477    0.014852   -0.006966
    2.900000    0.052441    0.053716    0.057167    0.010602   -0.000921   -0.005170
    3.000000    0.083843    0.106278    0.071572    0.006103    0.027982   -0.006619
    3.100000    0.128625    0.228260    0.200712   -0.006948    0.044057   -0.029596
    3.200000    0.430367    0.212120    0.452594   -0.052329    0.096556   -0.288782
    3.300000    0.198139    0.266927    0.311925   -0.024953    0.005613   -0.103342
    3.400000    0.197384    0.253538    0.357751   -0.032875    0.032257   -0.083640
    3.500000    0.256010    0.255457    0.374771   -0.012971   -0.047163   -0.084077
    3.600000    0.181869    0.232352    0.351576   -0.033634    0.020436   -0.099376
    3.700000    0.105066    0.165146    0.262017   -0.013395   -0.002656   -0.045585
    3.800000    0.091504    0.124383    0.207465   -0.017208    0.014274   -0.062083
    3.900000    0.061299    0.111427    0.172502   -0.038776    0.080093   -0.062194
    4.000000    0.045991    0.105110    0.178037   -0.006525    0.044547   -0.041049
    4.100000    0.062791    0.065964    0.147275   -0.006077    0.009795   -0.046420
    4.200000    0.054928    0.075517    0.185785   -0.009303    0.018660   -0.022866
    4.300000    0.076303    0.101318    0.242333   -0.012818   -0.006169   -0.043841
    4.400000    0.057143    0.051699    0.141139    0.000722    0.003360   -0.039363
    4.500000    0.036148    0.040706    0.082315   -0.008190   -0.003689   -0.019186
    4.600000    0.038144    0.035995    0.115351   -0.002803   -0.008743   -0.036219
    4.700000    0.035666    0.030414    0.068794   -0.001245    0.005616   -0.019447
    4.800000    0.109466    0.041625    0.125041   -0.007834   -0.002427   -0.066637
    4.900000    0.200169    0.090141    0.203129   -0.011263   -0.008674   -0.107093
    5.000000    0.274232    0.208225    0.374673   -0.006196   -0.014333   -0.123672
    5.100000    0.284366    0.405002    0.564289    0.019927   -0.013884   -0.063184
    5.200000    0.264085    0.460808    0.676520    0.019244    0.004676    0.027481
    5.300000    0.350406    0.510481    0.825692    0.015734    0.022250    0.085870
    5.400000    0.428066    0.568660    0.828458    0.008044   -0.003365    0.075589
    5.500000    0.443143    0.597234    0.813034    0.008453   -0.017099   -0.010912
    5.600000    0.448224    0.614206    0.725940    0.010104    0.002879   -0.015667
    5.700000    0.572866    0.753424    0.737551    0.010436    0.026298    0.071887
    5.800000    0.753395    0.914344    0.857425    0.040542   -0.012733    0.092060
    5.900000    0.983699    1.114727    0.847011    0.051948    0.034172    0.279576
    6.000000    0.923993    1.052074    1.014757   -0.069174    0.009413    0.218330
    6.100000    0.975547    0.997552    1.020768   -0.048583   -0.060254    0.185995
    6.200000    0.902923    1.018292    1.013730    0.041744    0.020251    0.069112
    6.300000    1.410144    0.990029    1.400045   -0.082817    0.046230   -0.105778
    6.400000    1.354815    1.194787    1.429127   -0.152595   -0.002461   -0.118419
    6.500000    1.092929    1.297752    1.419703    0.103024   -0.040078   -0.197205
    6.600000    1.724537    1.130484    1.842274    0.070849   -0.004505   -0.215664
    6.700000    1.469674    1.460377    1.924800    0.099837    0.037833   -0.073384
    6.800000    1.544425    1.395892    1.967802   -0.132911    0.033592   -0.066336
    6.900000    2.029037    1.892385    2.287750    0.037860   -0.237912   -0.262510
    7.000000    2.695496    1.856636    2.432613   -0.201240   -0.012599   -0.390632
    7.100000    3.019629    2.340285    2.736842    0.169202   -0.065447    0.001100
    7.200000    3.097995    2.473127    3.013308   -0.082002   -0.168204    0.204014
    7.300000    5.635887    2.990457    3.082898   -0.337018   -0.027374   -0.147359
    7.400000    2.980743    3.649260    3.058761    0.121955   -0.579857   -0.255493
    7.500000    4.119694    4.011463    4.475095    0.485845   -0.645213   -0.084497
    7.600000    5.265686    4.715478    4.811200    0.920373   -0.453848    0.026090
    7.700000   23.588804   15.351249   15.337786    4.291662   -1.492949  -14.403332
    7.800000    4.721957    4.508254    4.539645    0.495960   -0.665787   -0.945243
    7.900000    3.634156    3.565644    3.757365    0.050084   -0.298410   -0.192655
    8.000000    6.018195    3.930187    4.932918    0.104035   -0.836964    0.804870
    8.100000    3.528270    2.867980    3.301463    0.136560    0.013377    0.608141
    8.200000    3.008378    3.340331    3.429536   -0.031798    0.100856    0.248711
    8.300000    2.959194    3.490250    3.513888    0.153036    0.048861    0.256581
    8.400000    2.961933    2.587832    2.463582    0.024568   -0.182873   -0.126532
    8.500000    2.640722    2.778224    2.653329    0.020383   -0.088796    0.030807
    8.600000    2.421606    2.967553    2.447879    0.082674    0.110442    0.123296
    8.700000    2.693042    2.689468    2.635271   -0.159576    0.037765    0.238730
    8.800000    2.895375    3.055437    2.794107   -0.092767   -0.021052    0.129141
    8.900000    2.705133    3.125727    2.217075    0.018395    0.077738    0.111805
    9.000000    2.667609    2.947945    3.165039    0.058150   -0.169501   -0.216033
    9.100000    2.120404    2.690949    2.429854    0.128720    0.011017   -0.003442
    9.200000    1.955508    3.026090    2.043162   -0.016666   -0.127680    0.233606
    9.300000    2.021335    2.905544    2.498774    0.030509    0.030547    0.092729
    9.400000    2.008902    2.789469    2.275551   -0.156775   -0.216249    0.159029
    9.500000    2.054180    2.376855    1.896790    0.133449    0.037489    0.097589
    9.600000    1.743211    2.021437    1.515383    0.122803    0.040592    0.112639
    9.700000    1.830408    2.214429    1.761615   -0.003587   -0.095554    0.168241
    9.800000    1.622491    2.045064    1.872628   -0.052036    0.064312    0.077875
    9.900000    1.677479    1.749784    1.890536   -0.054579    0.091219   -0.082130
   10.000000    1.800000    1.733630    1.738024   -0.041498    0.005705    0.014060
   10.100000    1.748535    1.642048    1.868996   -0.007781   -0.048869   -0.191627
   10.200000    1.697495    1.596262    1.735361    0.037156    0.008049   -0.073928
   10.300000    1.715060    1.793135    2.115345   -0.129400    0.024883   -0.160868
   10.400000    1.461065    1.813809    1.762812    0.132961    0.255479   -0.070957
   10.500000    1.527233    1.624949    1.750168   -0.037808    0.135504   -0.052286
   10.600000    1.607185    1.790436    1.613824    0.146362    0.028294   -0.020788
   10.700000    1.640817    2.250140    1.817245    0.062627    0.030270   -0.149849
   10.800000    1.749377    1.841555    1.630537   -0.064179   -0.114037   -0.146769
   10.900000    1.946818    1.770630    1.724496   -0.015054   -0.079218   -0.103201
   11.000000    1.691228    1.783534    1.781782   -0.105494    0.006915   -0.145124
   11.100000    1.498811    1.579035    1.603852   -0.039129   -0.074425   -0.066466
   11.200000    1.540084    1.691266    1.563995    0.012062   -0.038987   -0.130212
   11.300000    1.541786    1.513109    1.675920   -0.059521    0.018513   -0.089006
   11.400000    1.743281    1.560596    1.658475   -0.001658   -0.030599   -0.072347
   11.500000    1.626404    1.365618    1.603544   -0.035464   -0.026526   -0.090637
   11.600000    1.574274    1.630343    1.804827   -0.014347    0.011725   -0.176531
   11.700000    1.595467    1.707305    1.759679    0.005187    0.068724   -0.085446
   11.800000    1.624337    1.500788    1.783748    0.011848    0.047036   -0.000948
   11.900000    1.715121    1.631628    1.795576    0.043300   -0.025630   -0.097786
   12.000000    1.571937    1.475839    1.892972    0.100018    0.008001   -0.032250
   12.500000    1.340763    1.254979    1.584776   -0.015494   -0.034975    0.139562
   13.000000    1.339976    1.166517    1.357369    0.051092    0.023400    0.074251
   13.500000    1.493631    1.305569    1.387206    0.032399    0.004456   -0.004055
   14.000000    1.202714    1.225690    1.133755   -0.071765   -0.011937   -0.018311
   14.500000    1.051987    1.030183    1.034488   -0.011086    0.033166    0.016536
   15.000000    1.125463    1.114010    1.127896   -0.042440    0.091571    0.015693
   15.500000    3.046593    3.661558    8.244934    1.072306    3.104429    2.203758
   16.000000    1.122722    1.100544    1.020639   -0.016917   -0.080337   -0.037790
   16.500000    1.089854    1.005822    0.807661   -0.042056    0.002669   -0.104449
   17.000000    0.990806    1.030412    0.816509   -0.017705   -0.019543   -0.077337
   17.500000    0.990930    1.017262    0.908303    0.000162    0.007150   -0.140453
   18.000000    0.964803    0.990776    0.900752   -0.005736   -0.037888   -0.110057
   18.500000    0.869227    0.872392    0.750310    0.015529   -0.053968   -0.084008
   19.000000    0.897442    0.910462    0.789647    0.020001   -0.000341   -0.099119
   19.500000    0.893270    0.808827    0.737816    0.011318   -0.047237   -0.080823
   20.000000    0.726673    0.733537    0.668337    0.031980   -0.061782   -0.062937
   20.500000    0.626479    0.666403    0.610014    0.029357   -0.016883   -0.021617
   21.000000    0.537652    0.532924    0.502864    0.016930    0.007189   -0.009289
   21.500000    0.489697    0.474020    0.491603   -0.011455    0.015938   -0.014219
   22.000000    0.474176    0.456639    0.453969    0.030231    0.000921   -0.018036
   22.500000    0.432015    0.410174    0.417473    0.001873    0.009511    0.007270
   23.000000    0.425830    0.416202    0.428918   -0.005102    0.010404    0.008696
   23.500000    0.365350    0.404875    0.413270    0.001827    0.019888    0.020488
```

Every transition under 30 eV was moved up by the 1.301 eV that brings the gap to HSE06's, with its dipole kept, and ε₁ was found again. That takes the mean static permittivity from 2.73 to 2.52, with principal values from 2.47 to 2.60.

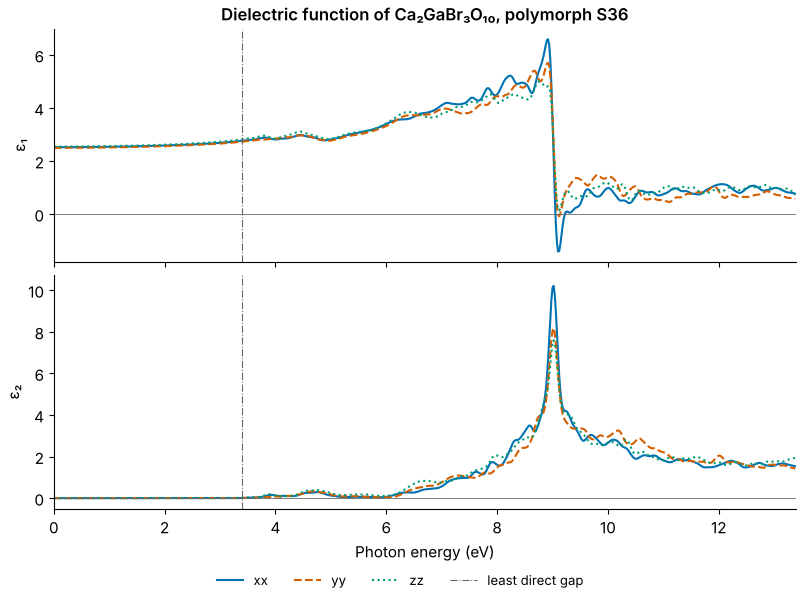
The real (top) and imaginary (bottom) diagonal parts of the dielectric tensor from independent transitions in r²SCAN+rVV10, moved up by 1.30 eV to HSE06's gap, smoothed by 0.05 eV.

The table gives the tensor that results, in the axes above, each value as a mean over 0.02 eV. The complex index is n + ik = √ε, the absorption coefficient is α = 4πk/λ, and the reflectance face on is |(√ε − 1)/(√ε + 1)|². In the table n, k and α are those of the mean of the tensor's diagonal, and R is the mean over its three principal polarisations.

| Energy (eV) | ε₁ xx | ε₁ yy | ε₁ zz | ε₁ xy | ε₁ xz | ε₁ yz | ε₂ xx | ε₂ yy | ε₂ zz | ε₂ xy | ε₂ xz | ε₂ yz | n | k | α (1/µm) | R (%) |
| --- | --- | --- | --- | --- | --- | --- | --- | --- | --- | --- | --- | --- | --- | --- | --- | --- |
| 0.0 | 2.52 | 2.50 | 2.54 | 0.01 | -0.06 | -0.02 | 0.00 | 0.00 | 0.00 | 0.00 | 0.00 | 0.00 | 1.587 | 0.000 | 0.00 | 5.2 |
| 0.5 | 2.52 | 2.50 | 2.55 | 0.01 | -0.06 | -0.02 | 0.00 | 0.00 | 0.00 | 0.00 | 0.00 | 0.00 | 1.588 | 0.000 | 0.00 | 5.2 |
| 1.0 | 2.53 | 2.51 | 2.56 | 0.01 | -0.06 | -0.02 | 0.00 | 0.00 | 0.00 | 0.00 | 0.00 | 0.00 | 1.592 | 0.000 | 0.00 | 5.2 |
| 1.5 | 2.55 | 2.53 | 2.58 | 0.01 | -0.06 | -0.02 | 0.00 | 0.00 | 0.00 | 0.00 | 0.00 | 0.00 | 1.598 | 0.000 | 0.00 | 5.3 |
| 2.0 | 2.58 | 2.56 | 2.61 | 0.01 | -0.07 | -0.02 | 0.00 | 0.00 | 0.00 | 0.00 | 0.00 | 0.00 | 1.608 | 0.000 | 0.00 | 5.4 |
| 2.4 | 2.61 | 2.59 | 2.65 | 0.01 | -0.07 | -0.02 | 0.00 | 0.00 | 0.00 | 0.00 | 0.00 | 0.00 | 1.618 | 0.000 | 0.00 | 5.6 |
| 2.5 | 2.62 | 2.60 | 2.66 | 0.01 | -0.07 | -0.02 | 0.00 | 0.00 | 0.00 | 0.00 | 0.00 | 0.00 | 1.621 | 0.000 | 0.00 | 5.6 |
| 2.6 | 2.63 | 2.61 | 2.67 | 0.01 | -0.07 | -0.02 | 0.00 | 0.00 | 0.00 | 0.00 | 0.00 | 0.00 | 1.624 | 0.000 | 0.00 | 5.7 |
| 2.7 | 2.64 | 2.62 | 2.68 | 0.02 | -0.07 | -0.02 | 0.00 | 0.00 | 0.00 | 0.00 | 0.00 | 0.00 | 1.628 | 0.000 | 0.00 | 5.7 |
| 2.8 | 2.66 | 2.63 | 2.70 | 0.02 | -0.07 | -0.02 | 0.00 | 0.00 | 0.00 | 0.00 | 0.00 | 0.00 | 1.631 | 0.000 | 0.00 | 5.8 |
| 2.9 | 2.67 | 2.64 | 2.71 | 0.02 | -0.07 | -0.02 | 0.00 | 0.00 | 0.00 | 0.00 | 0.00 | 0.00 | 1.635 | 0.000 | 0.00 | 5.8 |
| 3.0 | 2.68 | 2.66 | 2.73 | 0.02 | -0.07 | -0.02 | 0.00 | 0.00 | 0.00 | 0.00 | 0.00 | 0.00 | 1.640 | 0.000 | 0.00 | 5.9 |
| 3.1 | 2.70 | 2.67 | 2.74 | 0.02 | -0.07 | -0.02 | 0.00 | 0.00 | 0.00 | 0.00 | 0.00 | 0.00 | 1.645 | 0.000 | 0.00 | 5.9 |
| 3.2 | 2.72 | 2.69 | 2.77 | 0.02 | -0.07 | -0.02 | 0.00 | 0.00 | 0.00 | 0.00 | 0.00 | 0.00 | 1.650 | 0.000 | 0.00 | 6.0 |
| 3.3 | 2.74 | 2.71 | 2.79 | 0.02 | -0.07 | -0.02 | 0.00 | 0.00 | 0.00 | 0.00 | 0.00 | 0.00 | 1.657 | 0.000 | 0.00 | 6.1 |
| 3.4 | 2.77 | 2.73 | 2.83 | 0.02 | -0.06 | -0.02 | 0.00 | 0.00 | 0.00 | 0.00 | 0.00 | 0.00 | 1.666 | 0.000 | 0.01 | 6.2 |
| 3.5 | 2.79 | 2.75 | 2.85 | 0.02 | -0.08 | -0.02 | 0.01 | 0.01 | 0.02 | 0.00 | 0.00 | 0.00 | 1.673 | 0.004 | 0.14 | 6.3 |
| 3.6 | 2.81 | 2.77 | 2.86 | 0.01 | -0.08 | -0.03 | 0.03 | 0.01 | 0.03 | 0.01 | 0.01 | 0.00 | 1.678 | 0.008 | 0.28 | 6.4 |
| 3.7 | 2.85 | 2.82 | 2.92 | 0.02 | -0.06 | -0.02 | 0.03 | 0.03 | 0.04 | 0.00 | 0.02 | 0.00 | 1.692 | 0.010 | 0.37 | 6.6 |
| 3.8 | 2.89 | 2.81 | 2.97 | 0.02 | -0.05 | 0.00 | 0.10 | 0.06 | 0.14 | 0.01 | 0.07 | 0.00 | 1.701 | 0.029 | 1.13 | 6.7 |
| 3.9 | 2.84 | 2.84 | 2.88 | 0.03 | -0.13 | -0.02 | 0.15 | 0.04 | 0.19 | 0.01 | 0.00 | 0.02 | 1.690 | 0.037 | 1.46 | 6.6 |
| 4.0 | 2.80 | 2.83 | 2.82 | 0.02 | -0.14 | -0.05 | 0.13 | 0.06 | 0.10 | 0.03 | -0.03 | -0.03 | 1.679 | 0.029 | 1.16 | 6.4 |
| 4.1 | 2.83 | 2.88 | 2.89 | 0.02 | -0.12 | -0.01 | 0.10 | 0.06 | 0.07 | 0.02 | -0.01 | 0.02 | 1.694 | 0.023 | 0.94 | 6.6 |
| 4.2 | 2.85 | 2.91 | 2.97 | -0.01 | -0.13 | 0.00 | 0.06 | 0.06 | 0.06 | 0.01 | -0.01 | 0.00 | 1.707 | 0.018 | 0.75 | 6.8 |
| 4.3 | 2.92 | 2.93 | 3.04 | -0.03 | -0.16 | -0.03 | 0.07 | 0.09 | 0.07 | 0.00 | -0.01 | 0.03 | 1.721 | 0.023 | 0.98 | 7.0 |
| 4.4 | 2.99 | 2.99 | 3.10 | -0.02 | -0.16 | -0.04 | 0.12 | 0.21 | 0.18 | 0.00 | -0.02 | 0.03 | 1.740 | 0.048 | 2.14 | 7.3 |
| 4.5 | 2.95 | 2.98 | 3.09 | -0.01 | -0.12 | -0.07 | 0.33 | 0.20 | 0.38 | -0.03 | -0.20 | 0.08 | 1.737 | 0.087 | 3.97 | 7.4 |
| 4.6 | 2.89 | 2.92 | 2.93 | -0.03 | -0.07 | -0.03 | 0.23 | 0.27 | 0.32 | -0.02 | -0.11 | 0.00 | 1.708 | 0.080 | 3.73 | 6.9 |
| 4.7 | 2.87 | 2.83 | 2.94 | 0.01 | -0.10 | -0.02 | 0.24 | 0.30 | 0.38 | -0.05 | -0.10 | 0.04 | 1.699 | 0.090 | 4.26 | 6.8 |
| 4.8 | 2.76 | 2.78 | 2.80 | 0.02 | -0.04 | -0.08 | 0.30 | 0.27 | 0.40 | -0.01 | -0.10 | -0.02 | 1.670 | 0.096 | 4.65 | 6.4 |
| 4.9 | 2.77 | 2.79 | 2.85 | 0.05 | -0.06 | -0.06 | 0.18 | 0.25 | 0.33 | -0.04 | -0.10 | 0.01 | 1.676 | 0.077 | 3.80 | 6.5 |
| 5.0 | 2.83 | 2.76 | 2.84 | 0.02 | -0.06 | -0.03 | 0.12 | 0.17 | 0.25 | -0.01 | -0.04 | -0.01 | 1.677 | 0.053 | 2.69 | 6.4 |
| 5.1 | 2.85 | 2.80 | 2.88 | 0.03 | -0.03 | -0.04 | 0.09 | 0.12 | 0.20 | -0.02 | -0.06 | 0.01 | 1.687 | 0.041 | 2.13 | 6.6 |
| 5.2 | 2.92 | 2.88 | 2.97 | 0.02 | -0.06 | -0.02 | 0.06 | 0.09 | 0.15 | -0.02 | -0.04 | 0.05 | 1.711 | 0.029 | 1.55 | 6.9 |
| 5.3 | 2.98 | 2.94 | 3.03 | 0.02 | -0.06 | -0.05 | 0.05 | 0.11 | 0.18 | -0.01 | -0.04 | 0.04 | 1.727 | 0.033 | 1.79 | 7.1 |
| 5.4 | 3.03 | 2.98 | 3.08 | 0.02 | -0.06 | -0.03 | 0.06 | 0.07 | 0.15 | -0.01 | -0.05 | 0.01 | 1.741 | 0.028 | 1.51 | 7.3 |
| 5.5 | 3.07 | 2.98 | 3.07 | 0.03 | -0.05 | -0.06 | 0.06 | 0.08 | 0.19 | -0.01 | -0.02 | 0.02 | 1.744 | 0.031 | 1.72 | 7.4 |
| 5.6 | 3.12 | 3.05 | 3.15 | 0.03 | -0.07 | -0.05 | 0.07 | 0.08 | 0.21 | -0.01 | -0.04 | 0.00 | 1.762 | 0.034 | 1.91 | 7.6 |
| 5.7 | 3.17 | 3.10 | 3.16 | 0.03 | -0.07 | -0.05 | 0.06 | 0.05 | 0.15 | 0.00 | -0.04 | 0.00 | 1.773 | 0.025 | 1.44 | 7.8 |
| 5.8 | 3.22 | 3.15 | 3.22 | 0.03 | -0.07 | -0.05 | 0.04 | 0.04 | 0.08 | -0.01 | -0.02 | 0.00 | 1.788 | 0.015 | 0.90 | 8.0 |
| 5.9 | 3.29 | 3.24 | 3.29 | 0.03 | -0.08 | -0.05 | 0.04 | 0.04 | 0.11 | 0.00 | -0.03 | -0.01 | 1.809 | 0.017 | 1.00 | 8.3 |
| 6.0 | 3.40 | 3.31 | 3.44 | 0.03 | -0.11 | -0.06 | 0.06 | 0.04 | 0.12 | 0.00 | -0.05 | -0.01 | 1.840 | 0.020 | 1.20 | 8.7 |
| 6.1 | 3.50 | 3.43 | 3.55 | 0.03 | -0.10 | -0.05 | 0.11 | 0.04 | 0.13 | -0.01 | -0.07 | 0.00 | 1.868 | 0.025 | 1.54 | 9.2 |
| 6.2 | 3.56 | 3.57 | 3.69 | 0.04 | -0.07 | -0.04 | 0.20 | 0.09 | 0.20 | -0.01 | -0.11 | -0.01 | 1.899 | 0.043 | 2.68 | 9.6 |
| 6.3 | 3.56 | 3.67 | 3.80 | 0.05 | 0.00 | -0.03 | 0.27 | 0.21 | 0.37 | -0.01 | -0.12 | -0.01 | 1.919 | 0.074 | 4.72 | 10.0 |
| 6.4 | 3.57 | 3.72 | 3.87 | 0.05 | 0.06 | -0.05 | 0.28 | 0.37 | 0.56 | 0.02 | -0.06 | -0.01 | 1.931 | 0.105 | 6.81 | 10.2 |
| 6.5 | 3.67 | 3.73 | 3.84 | 0.04 | 0.04 | -0.04 | 0.26 | 0.46 | 0.67 | 0.02 | 0.03 | 0.00 | 1.939 | 0.120 | 7.92 | 10.4 |
| 6.6 | 3.80 | 3.72 | 3.76 | 0.02 | 0.00 | -0.06 | 0.34 | 0.51 | 0.82 | 0.02 | 0.08 | 0.02 | 1.944 | 0.143 | 9.55 | 10.5 |
| 6.7 | 3.80 | 3.76 | 3.66 | 0.02 | -0.10 | -0.07 | 0.43 | 0.57 | 0.83 | 0.01 | 0.08 | 0.00 | 1.940 | 0.157 | 10.65 | 10.5 |
| 6.8 | 3.86 | 3.75 | 3.65 | 0.03 | -0.10 | -0.06 | 0.44 | 0.60 | 0.81 | 0.01 | -0.01 | -0.02 | 1.943 | 0.159 | 10.97 | 10.6 |
| 6.9 | 3.94 | 3.87 | 3.63 | 0.02 | -0.02 | -0.04 | 0.45 | 0.61 | 0.73 | 0.01 | -0.02 | 0.00 | 1.959 | 0.152 | 10.60 | 10.7 |
| 7.0 | 4.11 | 3.97 | 3.79 | 0.02 | -0.01 | -0.05 | 0.57 | 0.75 | 0.74 | 0.01 | 0.07 | 0.03 | 1.997 | 0.172 | 12.19 | 11.4 |
| 7.1 | 4.25 | 3.99 | 3.86 | 0.03 | -0.05 | -0.10 | 0.75 | 0.91 | 0.86 | 0.04 | 0.09 | -0.01 | 2.019 | 0.208 | 14.98 | 11.8 |
| 7.2 | 4.14 | 3.87 | 3.93 | -0.05 | -0.06 | -0.08 | 0.92 | 1.08 | 0.82 | 0.03 | 0.26 | 0.02 | 2.009 | 0.234 | 17.06 | 11.8 |
| 7.3 | 4.11 | 3.85 | 4.03 | 0.03 | -0.26 | -0.09 | 0.93 | 1.07 | 1.02 | -0.07 | 0.22 | 0.01 | 2.015 | 0.250 | 18.48 | 12.0 |
| 7.4 | 4.16 | 3.78 | 4.03 | 0.08 | -0.30 | -0.04 | 0.98 | 1.00 | 1.04 | -0.05 | 0.19 | -0.06 | 2.013 | 0.251 | 18.80 | 11.9 |
| 7.5 | 4.33 | 3.80 | 4.26 | 0.04 | -0.56 | -0.09 | 0.90 | 1.01 | 1.00 | 0.03 | 0.07 | 0.02 | 2.047 | 0.237 | 18.01 | 12.3 |
| 7.6 | 4.28 | 3.97 | 4.14 | 0.06 | -0.24 | -0.07 | 1.40 | 0.97 | 1.37 | -0.09 | -0.12 | 0.05 | 2.054 | 0.304 | 23.41 | 12.8 |
| 7.7 | 4.28 | 4.13 | 4.27 | 0.13 | -0.36 | -0.15 | 1.27 | 1.13 | 1.40 | -0.11 | -0.10 | -0.01 | 2.078 | 0.305 | 23.82 | 13.1 |
| 7.8 | 4.86 | 4.01 | 4.44 | 0.17 | -0.28 | -0.16 | 1.12 | 1.33 | 1.44 | 0.09 | -0.20 | -0.04 | 2.129 | 0.305 | 24.08 | 13.8 |
| 7.9 | 4.49 | 4.43 | 4.65 | 0.02 | -0.24 | -0.08 | 1.76 | 1.13 | 1.84 | 0.07 | -0.21 | -0.01 | 2.158 | 0.365 | 29.23 | 14.6 |
| 8.0 | 4.49 | 4.59 | 4.16 | 0.03 | -0.17 | -0.10 | 1.48 | 1.42 | 1.94 | 0.09 | -0.08 | 0.04 | 2.134 | 0.378 | 30.63 | 14.4 |
| 8.1 | 4.89 | 4.27 | 4.29 | 0.01 | -0.25 | -0.15 | 1.47 | 1.41 | 1.92 | -0.12 | -0.07 | 0.02 | 2.150 | 0.373 | 30.60 | 14.5 |
| 8.2 | 5.06 | 4.38 | 4.33 | 0.08 | -0.37 | -0.16 | 2.07 | 1.89 | 2.24 | 0.02 | -0.26 | -0.20 | 2.193 | 0.472 | 39.20 | 15.8 |
| 8.3 | 5.08 | 4.94 | 4.63 | 0.15 | -0.24 | -0.15 | 2.95 | 1.84 | 2.43 | -0.16 | -0.44 | -0.01 | 2.273 | 0.529 | 44.54 | 17.3 |
| 8.4 | 5.01 | 4.88 | 4.41 | -0.02 | 0.17 | -0.24 | 2.84 | 2.30 | 2.77 | 0.18 | 0.00 | -0.05 | 2.260 | 0.583 | 49.65 | 17.6 |
| 8.5 | 4.87 | 4.67 | 4.60 | 0.11 | -0.19 | -0.30 | 3.07 | 2.43 | 3.00 | -0.05 | 0.20 | -0.16 | 2.260 | 0.628 | 54.09 | 18.0 |
| 8.6 | 4.66 | 5.20 | 4.24 | 0.28 | -0.70 | -0.26 | 4.50 | 2.74 | 2.98 | -0.11 | 0.08 | -0.13 | 2.292 | 0.743 | 64.80 | 19.6 |
| 8.7 | 5.21 | 5.71 | 4.93 | 0.25 | -0.64 | -0.26 | 2.93 | 3.69 | 3.09 | 0.09 | -0.21 | -0.59 | 2.395 | 0.675 | 59.54 | 19.9 |
| 8.8 | 5.59 | 4.83 | 5.08 | 0.24 | -1.31 | -0.16 | 4.02 | 3.86 | 4.68 | 0.28 | 0.10 | -0.68 | 2.430 | 0.861 | 76.83 | 22.4 |
| 8.9 | 6.50 | 5.44 | 4.10 | 0.20 | -2.59 | 0.14 | 5.24 | 4.58 | 4.78 | 0.94 | 0.01 | -0.41 | 2.508 | 0.971 | 87.55 | 25.2 |
| 9.0 | 5.66 | 5.13 | 5.02 | 0.88 | -2.13 | 0.06 | 16.48 | 11.72 | 11.44 | 1.55 | -9.32 | 0.15 | 3.122 | 2.116 | 193.04 | 37.6 |
| 9.1 | -3.66 | -1.42 | -0.98 | -0.16 | 4.12 | 0.15 | 4.94 | 4.66 | 4.73 | 0.49 | -1.10 | -0.63 | 1.258 | 1.898 | 175.05 | 40.8 |
| 9.2 | 0.37 | 0.76 | 0.86 | -0.21 | 2.02 | -0.08 | 3.80 | 3.56 | 3.86 | 0.08 | -0.17 | -0.29 | 1.494 | 1.253 | 116.80 | 26.1 |
| 9.3 | -0.07 | 0.93 | 0.75 | -0.12 | 0.93 | 0.32 | 4.77 | 3.54 | 4.22 | 0.11 | 0.50 | -0.49 | 1.540 | 1.355 | 127.75 | 26.2 |
| 9.4 | 0.16 | 1.30 | 0.41 | -0.05 | 0.78 | 0.23 | 3.57 | 3.02 | 3.38 | 0.07 | 0.67 | -0.02 | 1.416 | 1.174 | 111.85 | 22.9 |
| 9.5 | 0.22 | 1.15 | 0.62 | -0.16 | 0.60 | 0.32 | 3.01 | 3.47 | 3.38 | -0.01 | 0.26 | 0.06 | 1.417 | 1.160 | 111.67 | 22.1 |
| 9.6 | 1.14 | 1.04 | 0.66 | -0.17 | 0.26 | -0.10 | 2.88 | 3.51 | 3.35 | 0.14 | 0.26 | 0.04 | 1.471 | 1.103 | 107.36 | 19.7 |
| 9.7 | 0.89 | 1.37 | 1.03 | -0.12 | 0.32 | 0.06 | 3.05 | 2.66 | 2.52 | 0.01 | -0.12 | -0.19 | 1.423 | 0.964 | 94.82 | 16.5 |
| 9.8 | 0.62 | 1.60 | 0.99 | -0.03 | 0.46 | 0.27 | 2.68 | 2.70 | 2.56 | -0.01 | 0.00 | -0.16 | 1.400 | 0.944 | 93.77 | 16.6 |
| 9.9 | 0.79 | 1.20 | 1.16 | -0.02 | 0.32 | 0.11 | 2.38 | 2.92 | 2.39 | 0.08 | 0.14 | 0.10 | 1.381 | 0.927 | 92.98 | 15.6 |
| 10.0 | 0.93 | 1.36 | 1.23 | -0.07 | 0.28 | 0.05 | 2.58 | 2.71 | 2.63 | -0.08 | 0.26 | 0.04 | 1.425 | 0.926 | 93.82 | 15.6 |
| 10.1 | 0.71 | 1.31 | 1.02 | -0.10 | -0.06 | 0.19 | 2.82 | 3.04 | 2.72 | -0.07 | 0.13 | -0.04 | 1.423 | 1.005 | 102.86 | 17.4 |
| 10.2 | 0.38 | 0.97 | 0.80 | 0.01 | 0.16 | -0.13 | 2.72 | 3.31 | 2.28 | 0.01 | 0.13 | 0.10 | 1.337 | 1.036 | 107.09 | 18.2 |
| 10.3 | 0.60 | 0.52 | 1.16 | -0.08 | 0.01 | 0.14 | 2.60 | 2.87 | 3.12 | 0.06 | -0.24 | -0.16 | 1.365 | 1.049 | 109.51 | 18.5 |
| 10.4 | 0.28 | 0.94 | 0.19 | -0.09 | 0.24 | 0.06 | 2.12 | 2.60 | 2.51 | 0.10 | -0.01 | 0.00 | 1.209 | 0.996 | 104.94 | 18.0 |
| 10.5 | 0.60 | 1.14 | 0.78 | -0.07 | 0.15 | 0.04 | 1.91 | 2.86 | 2.02 | -0.05 | 0.20 | -0.12 | 1.276 | 0.886 | 94.34 | 14.6 |
| 10.6 | 0.85 | 0.56 | 0.84 | 0.06 | 0.05 | 0.07 | 2.01 | 2.83 | 2.42 | 0.02 | 0.07 | 0.01 | 1.282 | 0.945 | 101.50 | 15.9 |
| 10.7 | 0.72 | 0.57 | 0.74 | -0.08 | -0.15 | 0.05 | 2.02 | 2.67 | 2.24 | -0.13 | 0.13 | -0.20 | 1.242 | 0.929 | 100.76 | 15.6 |
| 10.8 | 0.86 | 0.67 | 0.85 | 0.03 | 0.01 | 0.20 | 2.05 | 2.42 | 1.92 | 0.10 | 0.10 | 0.04 | 1.239 | 0.859 | 94.06 | 13.8 |
| 10.9 | 0.61 | 0.42 | 0.66 | -0.05 | 0.15 | 0.01 | 1.79 | 2.10 | 1.58 | 0.11 | 0.12 | 0.04 | 1.111 | 0.821 | 90.71 | 13.4 |
| 11.0 | 0.81 | 0.52 | 0.98 | -0.11 | -0.01 | 0.03 | 1.81 | 2.20 | 1.76 | 0.00 | 0.17 | -0.10 | 1.191 | 0.806 | 89.81 | 12.6 |
| 11.1 | 0.86 | 0.48 | 1.15 | -0.08 | -0.19 | 0.19 | 1.62 | 2.08 | 1.88 | -0.05 | 0.10 | 0.05 | 1.198 | 0.778 | 87.49 | 12.2 |
| 11.2 | 0.96 | 0.73 | 0.79 | -0.05 | -0.21 | 0.09 | 1.75 | 1.79 | 1.97 | -0.05 | -0.10 | 0.11 | 1.191 | 0.770 | 87.44 | 11.8 |
| 11.3 | 0.86 | 0.53 | 1.14 | -0.08 | -0.11 | 0.03 | 1.83 | 1.78 | 1.75 | -0.04 | 0.01 | 0.02 | 1.188 | 0.751 | 86.05 | 11.5 |
| 11.4 | 0.93 | 0.77 | 0.94 | 0.00 | -0.18 | 0.08 | 1.75 | 1.66 | 1.88 | -0.02 | -0.18 | -0.04 | 1.193 | 0.738 | 85.33 | 11.0 |
| 11.5 | 0.75 | 0.68 | 1.00 | 0.05 | -0.04 | 0.11 | 1.71 | 1.63 | 1.76 | 0.02 | -0.08 | -0.01 | 1.160 | 0.732 | 85.35 | 10.9 |
| 11.6 | 0.77 | 0.86 | 0.93 | -0.05 | 0.01 | 0.14 | 1.73 | 1.78 | 2.10 | -0.12 | -0.17 | 0.03 | 1.206 | 0.775 | 91.12 | 11.8 |
| 11.7 | 0.72 | 0.86 | 0.78 | 0.07 | 0.09 | 0.08 | 1.46 | 1.76 | 1.74 | 0.09 | -0.09 | 0.20 | 1.144 | 0.723 | 85.74 | 10.6 |
| 11.8 | 0.85 | 0.75 | 0.72 | -0.10 | 0.04 | -0.06 | 1.52 | 1.62 | 1.73 | -0.02 | -0.05 | 0.12 | 1.135 | 0.715 | 85.57 | 10.5 |
| 11.9 | 1.02 | 1.04 | 0.86 | 0.05 | -0.03 | -0.03 | 1.56 | 1.76 | 1.63 | 0.09 | -0.03 | 0.04 | 1.203 | 0.686 | 82.71 | 9.6 |
| 12.0 | 1.14 | 0.93 | 0.98 | -0.05 | -0.09 | -0.22 | 1.64 | 2.23 | 1.82 | 0.07 | -0.15 | 0.03 | 1.259 | 0.754 | 91.68 | 11.2 |
| 12.1 | 1.12 | 0.52 | 0.86 | -0.09 | 0.04 | -0.05 | 1.75 | 1.86 | 1.63 | -0.06 | -0.14 | -0.11 | 1.177 | 0.743 | 91.09 | 11.2 |
| 12.2 | 1.09 | 0.80 | 1.08 | -0.02 | 0.06 | -0.01 | 1.89 | 1.75 | 1.68 | -0.02 | -0.12 | -0.08 | 1.230 | 0.720 | 89.08 | 10.5 |
| 12.3 | 0.94 | 0.76 | 1.08 | -0.05 | 0.06 | 0.02 | 1.68 | 1.78 | 1.77 | -0.09 | -0.13 | 0.00 | 1.204 | 0.724 | 90.25 | 10.6 |
| 12.4 | 0.76 | 0.64 | 0.94 | 0.04 | 0.04 | 0.05 | 1.51 | 1.59 | 1.61 | -0.04 | -0.06 | -0.08 | 1.126 | 0.696 | 87.52 | 10.1 |
| 12.5 | 0.97 | 0.57 | 1.01 | -0.02 | 0.07 | 0.08 | 1.52 | 1.68 | 1.56 | 0.01 | -0.13 | -0.03 | 1.152 | 0.688 | 87.19 | 9.9 |
| 12.6 | 1.06 | 0.63 | 1.05 | -0.01 | 0.08 | 0.05 | 1.54 | 1.53 | 1.68 | -0.06 | -0.09 | 0.02 | 1.170 | 0.677 | 86.48 | 9.6 |
| 12.7 | 1.01 | 0.76 | 0.97 | 0.05 | 0.09 | 0.03 | 1.75 | 1.56 | 1.66 | -0.01 | -0.06 | -0.03 | 1.184 | 0.699 | 89.96 | 10.0 |
| 12.8 | 0.78 | 0.72 | 1.06 | 0.06 | 0.07 | 0.03 | 1.63 | 1.37 | 1.60 | -0.03 | -0.09 | -0.01 | 1.142 | 0.670 | 86.98 | 9.4 |
| 12.9 | 0.91 | 0.82 | 0.98 | 0.04 | 0.12 | 0.09 | 1.59 | 1.64 | 1.83 | -0.01 | -0.19 | 0.01 | 1.186 | 0.710 | 92.89 | 10.2 |
| 13.0 | 0.99 | 0.72 | 0.95 | -0.02 | 0.20 | 0.06 | 1.57 | 1.67 | 1.75 | 0.01 | -0.09 | 0.06 | 1.178 | 0.705 | 92.94 | 10.3 |
| 13.1 | 0.90 | 0.70 | 0.87 | 0.09 | 0.14 | -0.02 | 1.64 | 1.53 | 1.80 | 0.01 | 0.00 | 0.05 | 1.157 | 0.716 | 95.08 | 10.5 |
| 13.2 | 0.81 | 0.63 | 0.99 | -0.03 | 0.20 | 0.01 | 1.71 | 1.62 | 1.79 | 0.05 | -0.09 | -0.03 | 1.163 | 0.736 | 98.41 | 11.1 |
| 13.3 | 0.87 | 0.66 | 0.98 | -0.01 | 0.19 | 0.02 | 1.56 | 1.46 | 1.88 | 0.08 | -0.03 | 0.01 | 1.156 | 0.706 | 95.23 | 10.3 |
| 13.5 | 0.78 | 0.61 | 0.63 | -0.02 | 0.15 | 0.05 | 1.55 | 1.26 | 1.58 | -0.01 | 0.04 | 0.07 | 1.069 | 0.686 | 93.91 | 10.1 |
| 14.0 | 0.87 | 0.64 | 0.57 | 0.05 | 0.08 | 0.04 | 1.35 | 1.16 | 1.47 | 0.00 | 0.04 | 0.00 | 1.046 | 0.634 | 90.01 | 8.9 |
| 14.5 | 0.81 | 0.82 | 0.69 | -0.02 | -0.04 | -0.01 | 1.31 | 1.13 | 1.31 | -0.05 | 0.11 | 0.03 | 1.058 | 0.590 | 86.69 | 7.7 |
| 15.0 | 0.76 | 0.78 | 0.54 | -0.07 | -0.02 | -0.01 | 1.40 | 1.19 | 1.26 | -0.02 | 0.03 | -0.02 | 1.038 | 0.619 | 94.10 | 8.6 |
| 15.5 | 0.79 | 0.76 | 0.62 | 0.02 | 0.01 | 0.00 | 1.08 | 1.03 | 1.04 | -0.01 | -0.01 | 0.01 | 0.998 | 0.525 | 82.48 | 6.5 |
| 16.0 | 0.93 | 0.94 | 0.78 | -0.02 | -0.02 | -0.02 | 1.15 | 1.00 | 1.01 | -0.01 | 0.07 | -0.04 | 1.063 | 0.496 | 80.50 | 5.6 |
| 16.5 | 1.55 | 1.42 | 1.28 | 0.09 | 0.04 | -0.02 | 1.30 | 1.21 | 1.16 | 0.03 | -0.06 | -0.11 | 1.282 | 0.477 | 79.73 | 5.7 |
| 17.0 | -0.32 | -0.41 | -0.30 | 0.40 | -0.25 | -0.21 | 1.70 | 1.33 | 1.28 | -0.04 | -0.04 | 0.07 | 0.754 | 0.955 | 164.61 | 24.9 |
| 17.5 | 0.42 | 0.47 | 0.22 | 0.01 | -0.14 | 0.07 | 1.09 | 1.13 | 0.95 | 0.01 | -0.08 | -0.05 | 0.861 | 0.613 | 108.65 | 10.7 |
| 18.0 | 0.39 | 0.48 | 0.42 | 0.05 | -0.06 | 0.00 | 1.05 | 0.99 | 0.85 | 0.01 | -0.10 | 0.02 | 0.860 | 0.559 | 101.95 | 8.9 |
| 18.5 | 0.50 | 0.51 | 0.53 | -0.02 | -0.01 | -0.01 | 0.96 | 1.01 | 0.81 | 0.02 | -0.12 | -0.01 | 0.887 | 0.522 | 97.97 | 7.5 |
| 19.0 | 0.40 | 0.52 | 0.54 | -0.04 | 0.03 | 0.01 | 1.06 | 1.02 | 0.92 | 0.11 | -0.16 | -0.12 | 0.895 | 0.560 | 107.80 | 8.3 |
| 19.5 | 0.51 | 0.48 | 0.50 | -0.02 | -0.01 | 0.03 | 0.88 | 0.92 | 0.83 | 0.03 | -0.07 | -0.04 | 0.867 | 0.504 | 99.69 | 7.3 |
| 20.0 | 0.50 | 0.47 | 0.51 | 0.03 | 0.00 | 0.02 | 0.90 | 0.82 | 0.73 | 0.03 | -0.06 | -0.03 | 0.850 | 0.479 | 97.02 | 6.9 |
| 20.5 | 0.40 | 0.42 | 0.46 | 0.00 | 0.06 | 0.02 | 0.97 | 0.85 | 0.82 | 0.11 | -0.12 | -0.09 | 0.839 | 0.524 | 108.93 | 8.2 |
| 21.0 | 0.29 | 0.33 | 0.37 | 0.01 | 0.09 | 0.03 | 0.88 | 0.76 | 0.71 | 0.05 | -0.09 | -0.06 | 0.768 | 0.511 | 108.77 | 9.3 |
| 21.5 | 0.34 | 0.40 | 0.42 | -0.03 | 0.06 | 0.04 | 0.69 | 0.71 | 0.65 | 0.06 | -0.04 | -0.05 | 0.765 | 0.446 | 97.27 | 7.7 |
| 22.0 | 0.35 | 0.36 | 0.42 | -0.02 | 0.07 | 0.06 | 0.61 | 0.59 | 0.55 | 0.02 | -0.01 | -0.01 | 0.732 | 0.400 | 89.08 | 7.5 |
| 22.5 | 0.40 | 0.43 | 0.49 | -0.02 | 0.08 | 0.04 | 0.52 | 0.52 | 0.49 | 0.00 | 0.00 | 0.02 | 0.746 | 0.341 | 77.85 | 5.9 |
| 23.0 | 0.47 | 0.48 | 0.54 | -0.03 | 0.04 | 0.02 | 0.47 | 0.46 | 0.45 | 0.01 | 0.00 | 0.00 | 0.766 | 0.302 | 70.33 | 4.6 |
| 23.5 | 0.49 | 0.52 | 0.55 | -0.02 | 0.06 | 0.03 | 0.44 | 0.45 | 0.44 | 0.01 | 0.00 | 0.01 | 0.775 | 0.286 | 68.16 | 4.2 |
| 24.0 | 0.53 | 0.55 | 0.61 | 0.00 | 0.06 | 0.01 | 0.40 | 0.41 | 0.40 | 0.01 | 0.01 | 0.01 | 0.792 | 0.255 | 61.97 | 3.4 |
| 24.5 | 0.56 | 0.58 | 0.61 | -0.01 | 0.04 | 0.01 | 0.39 | 0.39 | 0.39 | 0.01 | 0.01 | 0.01 | 0.803 | 0.245 | 60.88 | 3.0 |
| 25.0 | 0.60 | 0.61 | 0.65 | -0.01 | 0.02 | 0.02 | 0.36 | 0.36 | 0.38 | 0.00 | 0.01 | 0.01 | 0.819 | 0.224 | 56.76 | 2.5 |

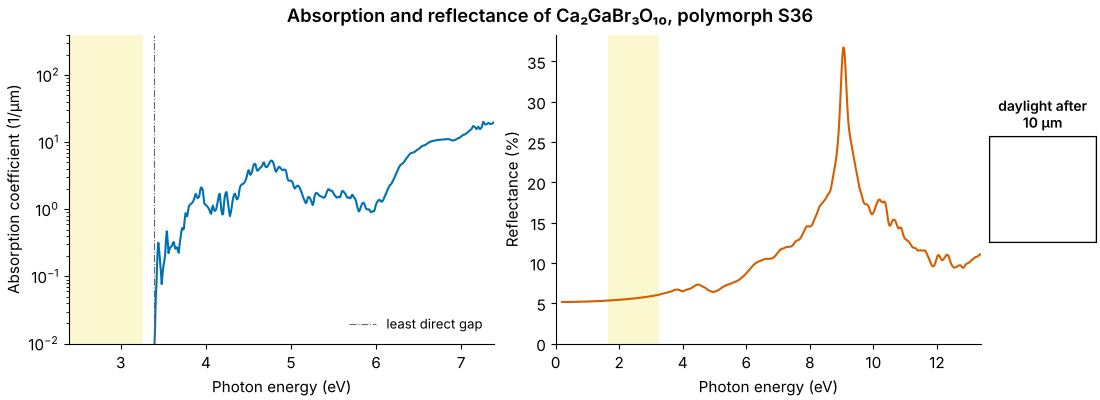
The absorption coefficient of the mean permittivity (left), and the reflectance face on as a mean over polarisations, smoothed by 0.05 eV (middle), moved up by 1.30 eV to HSE06's gap. Yellow marks the visible range. The square is the colour of daylight after 10 µm of the crystal, with no loss to reflection.

Daylight that has passed 10 µm of the crystal has the CIELAB coordinates L* 100, a* 0, b* 0, which is colourless. With no shift it has L* 69, a* 51, b* 112, which is orange. Daylight and the eye are the CIE's standards, D65 and the observer of 1931. Excitons, which are left out, absorb below the gap, and so could colour it.

These are the most prominent peaks of the mean ε₂ between bands below 13 eV, after smoothing by 0.1 eV. The shares are those of the transitions within 0.25 eV of each, by the shells on which they start and end.

| Energy (eV) | ε₂ | Largest shares |
| --- | --- | --- |
| 4.70 | 0.31 | O p → O p 57% and Br p → O p 37% |
| 9.02 | 6.93 | O p → O p 44%, O p → Ca d 19% and Br p → Ca d 16% |

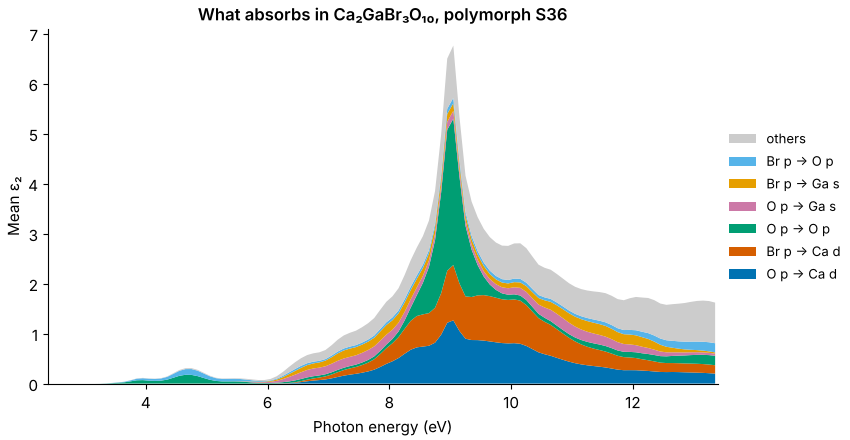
The mean ε₂, moved up by 1.30 eV to HSE06's gap, smoothed by 0.1 eV and split by the shells on which its transitions start and end. The shares are those at the coarser mesh's points, by the states' weights in the atoms' spheres.

#### Energy loss and films

A fast electron loses energy in proportion to −Im(1/ε), which peaks at a plasmon, where ε₁ passes through zero. A peak at which ε₁ stays far from zero comes from transitions between bands, and the main plasmon can lie above the range shown. Local fields, which are left out, move such peaks, and transitions above 30 eV count here only by their static part.

A free-standing film of thickness d passes the share |(1 − r²) e^(iδ) / (1 − r² e^(2iδ))|² of the light, with r = (√ε − 1)/(√ε + 1) and δ = 2π √ε d/λ. The table gives it in %, for the mean permittivity.

| Wavelength (nm) | 50 nm | 200 nm | 1000 nm |
| --- | --- | --- | --- |
| 193 | 66.3 | 21.3 | 0.1 |
| 248 | 73.6 | 50.5 | 5.9 |
| 355 | 77.4 | 94.1 | 71.0 |
| 405 | 80.4 | 81.3 | 96.9 |
| 486 | 84.0 | 83.9 | 84.6 |
| 589 | 87.7 | 98.0 | 80.5 |
| 656 | 89.6 | 99.9 | 97.5 |
| 1064 | 95.4 | 82.5 | 100.0 |
| 1550 | 97.7 | 82.4 | 99.4 |
| 2500 | 99.1 | 89.5 | 88.5 |

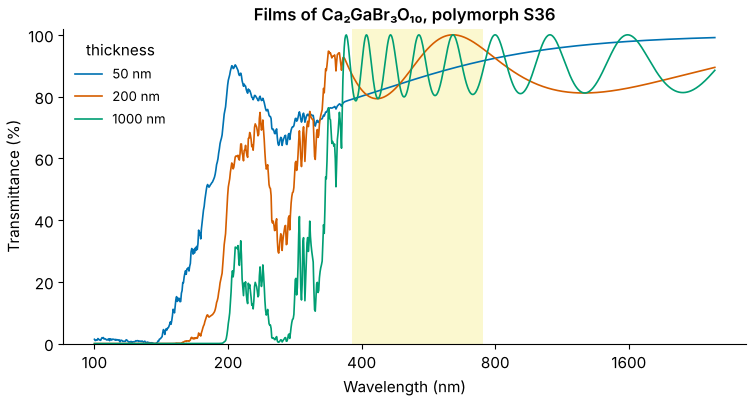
The transmittance of free-standing films of fine grains, with their interference fringes, moved up by 1.30 eV to HSE06's gap. Yellow marks the visible range.

#### Refractive index

Under the gap the principal indices are the roots of the tensor's eigenvalues, and the birefringence is the greatest less the least. The lattice's part, which lowers the index in the infrared, is left out.

| Wavelength (nm) | Least | Middle | Greatest | Mean | Birefringence |
| --- | --- | --- | --- | --- | --- |
| 405 | 1.625 | 1.631 | 1.672 | 1.643 | 0.047 |
| 486 | 1.605 | 1.612 | 1.650 | 1.623 | 0.045 |
| 589 | 1.593 | 1.600 | 1.637 | 1.610 | 0.044 |
| 656 | 1.589 | 1.596 | 1.632 | 1.605 | 0.043 |
| 1064 | 1.577 | 1.585 | 1.619 | 1.594 | 0.042 |
| 1550 | 1.574 | 1.581 | 1.616 | 1.590 | 0.042 |
| 2500 | 1.572 | 1.579 | 1.613 | 1.588 | 0.041 |
| 5000 | 1.571 | 1.578 | 1.613 | 1.587 | 0.041 |

The Abbe number is (n₅₈₉ − 1)/(n₄₈₆ − n₆₅₆) = 0.6101/0.01718 = 36. Infrared phonons and excitons, which are missing, would both lower it.

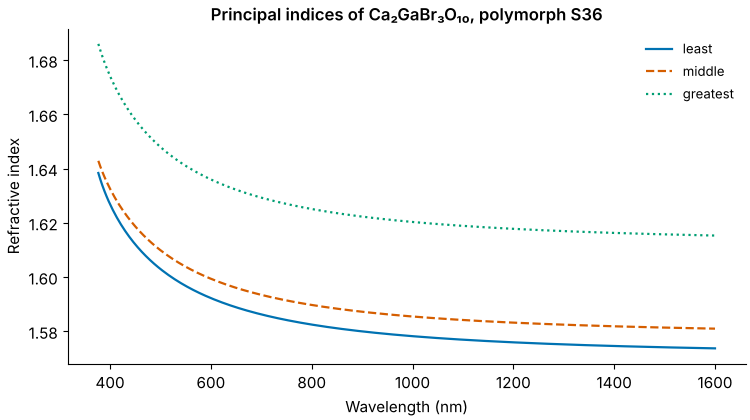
The three principal refractive indices where the crystal doesn't absorb by direct transitions, moved up by 1.30 eV to HSE06's gap. The lattice's part is left out.

Up to 2.54 eV the mean permittivity fits Sellmeier's form n² = 1.7821 + 0.7371 λ²/(λ² − 0.03154), with λ in µm, and misses by 4.5e-05 as a root mean square. From it come the group index, n − λ dn/dλ, and the dispersion of the group velocity, λ³/(2πc²) d²n/dλ². The lattice's part, which turns the dispersion negative in the infrared, is left out.

| Wavelength (nm) | Index | Group index | Dispersion (fs²/mm) |
| --- | --- | --- | --- |
| 589 | 1.610 | 1.661 | 177 |
| 656 | 1.605 | 1.645 | 150 |
| 1064 | 1.594 | 1.607 | 80 |
| 1550 | 1.590 | 1.597 | 52 |
| 2500 | 1.588 | 1.591 | 32 |

#### As a solar absorber

A film of thickness d with a mirror behind it absorbs the share 1 − exp(−2αd) of each energy in the standard spectrum AM1.5G (ASTM G173, 1000 W/m²), which gives its short-circuit current J. Its dark current is taken as the emission of a perfect absorber with its gap of 3.3893 eV, without spin–orbit coupling, at 300 K: J₀ = 2πq (kT)³ (x² + 2x + 2) exp(−x)/(h³c²) = 5.51e-51 mA/cm², with q the electron's charge and x the gap over kT. So a weak edge lowers the current, and isn't allowed to raise the open-circuit voltage, V = kT ln(J/J₀ + 1)/q. The efficiency is the greatest power on the diode's curve, J × V × the fill factor, over the sunlight's. All the sunlight above the gap would give 0.6 mA/cm² and 1.8%, which is Shockley and Queisser's limit. Defects, reflection and transport are left out.

| Thickness (nm) | J (mA/cm²) | Share of the light above the gap (%) | V (V) | Fill factor | Efficiency (%) |
| --- | --- | --- | --- | --- | --- |
| 50 | 0.03 | 4 | 2.898 | 0.949 | 0.1 |
| 100 | 0.05 | 8 | 2.915 | 0.950 | 0.1 |
| 200 | 0.09 | 15 | 2.931 | 0.950 | 0.3 |
| 500 | 0.19 | 31 | 2.949 | 0.950 | 0.5 |
| 1000 | 0.29 | 47 | 2.960 | 0.950 | 0.8 |
| 2000 | 0.41 | 65 | 2.968 | 0.950 | 1.1 |
| 5000 | 0.53 | 85 | 2.975 | 0.950 | 1.5 |

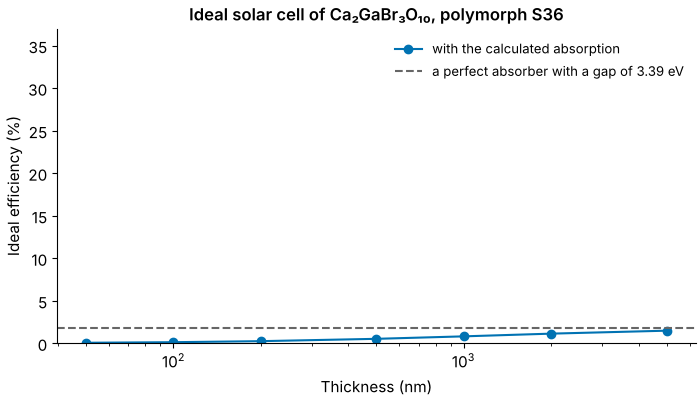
An ideal solar cell's efficiency against the film's thickness, with two passes of the light and a perfect absorber's dark current.

#### Error bars

Each value was found again from the coarser mesh's spectrum, and with the gap raised by its own error bar. Its error bar is the root of the sum of the two changes' squares. That covers the sampling of the Brillouin zone alone, and not along a₃, where both meshes have the same count. The last column has each value with r²SCAN+rVV10's own gap, and so shows how much it hangs on the functional. Neither covers excitons, local fields or the lattice's motion.

|  | Finer mesh | Coarser mesh | Gap raised by its error bar | ± | With no shift |
| --- | --- | --- | --- | --- | --- |
| Mean electronic permittivity after the shift | 2.519 | 2.559 | 2.514 | 0.041 | 2.734 |
| Least principal permittivity | 2.468 | 2.477 | 2.463 | 0.011 | 2.673 |
| Greatest principal permittivity | 2.599 | 2.657 | 2.593 | 0.058 | 2.830 |
| Mean index at 589 nm | 1.6101 | 1.6231 | 1.6081 | 0.0131 | – |
| Birefringence at 589 nm without local fields | 0.0439 | 0.0595 | 0.0437 | 0.0157 | – |
| Abbe number | 35.5 | 35.7 | 36.0 | 0.6 | – |
| Energy at which absorption first reaches 1 per µm (eV) | 3.793 | 3.789 | 3.831 | 0.038 | 2.568 |
| Absorption 0.5 eV above the least direct gap (1/µm) | 1.59 | 1.45 | 1.63 | 0.14 | 1.05 |
| Absorption 1 eV above the least direct gap (1/µm) | 1.82 | 1.82 | 1.80 | 0.02 | 1.25 |
| Ideal solar efficiency of a 500 nm film (%) | 0.54 | 0.52 | 0.46 | 0.08 | 8.34 |
| Ideal solar efficiency of a 2 µm film (%) | 1.15 | 1.12 | 1.02 | 0.13 | 14.96 |
| Solar limit of a perfect absorber with the same gap (%) | 1.77 | 1.77 | 1.58 | 0.19 | 20.93 |
| Reflectance at 589 nm (%) | 5.47 | 5.64 | 5.44 | 0.18 | 6.79 |

The error bar of HSE06's gaps is the 0.0374 eV between its two meshes, and covers the mesh alone.

#### Limits

The run with spin–orbit coupling gave no result, because the electrons didn't settle.

The shift rests on HSE06. Another hybrid can give another gap, which the error bars don't cover.

Local fields differ between the axes, so they can change the birefringence by far more than its error bar here. A self-consistent response to a field includes them, and this spectrum doesn't.

Transitions within an open shell (d–d or f–f), which are weak but can set a crystal's colour, aren't described by independent electrons. Nor are the multiplets and the pull of a hole left in such a shell, so an edge that starts on one is rough.



Further known sources of error: the limited number of empty bands.

## Carrier masses of Ca2GaBr3O10 (S36)

The bands are VASP's, in r²SCAN, with a Hubbard U where the polymorph has one.

The values are those of state S36, which stands for the polymorph.

### The bands

The cell, in Å, is the one relaxed in r²SCAN+rVV10, with 32 atoms. Tensors below are in its Cartesian frame, directions in square brackets are the nearest short multiples of its vectors, within 8°, and k-points are fractions of its reciprocal vectors.

```
    5.5096     0.0003     0.0115
   -2.7238     7.9304     0.0175
   -0.0005    -2.8358    15.0795
```

The density was found in r²SCAN without spin–orbit coupling, in VASP, with plane waves to 500 eV on a 5×4×2 mesh. rVV10, which serves the forces, is left out. No Hubbard term is added. The moments were started opposed, as in the lowest of the calculated orders that fit this cell, and the cell ended with 4.0 μB. That state is kept at every temperature. That parts the two spins' edges by 4 meV for holes and 567 meV for electrons. Once heat disorders the moments both spins would count alike, which can double a band's effective density of states and add up to (k/e) ln 2 to the size of its Seebeck coefficient.

VASP printed these iterations, with the energy, its change and the residuals:

```
       N       E                     dE             d eps       ncg     rms          rms(c)
DAV:   1     0.281921330510E+04    0.28192E+04   -0.10261E+05 13072   0.151E+03
DAV:   2     0.112447100289E+03   -0.27068E+04   -0.26226E+04 16992   0.586E+02
DAV:   3    -0.360007427453E+03   -0.47245E+03   -0.45637E+03 21344   0.274E+02
DAV:   4    -0.395500377096E+03   -0.35493E+02   -0.32762E+02 21832   0.860E+01
DAV:   5    -0.398631795305E+03   -0.31314E+01   -0.29380E+01 22624   0.195E+01
DAV:   6    -0.398972797946E+03   -0.34100E+00   -0.33066E+00 23416   0.552E+00    0.316E+01
DAV:   7    -0.313484079943E+03    0.85489E+02   -0.20314E+01 21032   0.319E+01    0.228E+01
DAV:   8    -0.308107499593E+03    0.53766E+01   -0.43841E+01 23576   0.308E+01    0.181E+01
DAV:   9    -0.308823711807E+03   -0.71621E+00   -0.54754E+00 19712   0.979E+00    0.158E+01
DAV:  10    -0.308646295074E+03    0.17742E+00   -0.60089E+00 22536   0.133E+01    0.941E+00
DAV:  11    -0.308296328672E+03    0.34997E+00   -0.28537E+00 18368   0.667E+00    0.499E+00
DAV:  12    -0.308154962429E+03    0.14137E+00   -0.64956E-01 21864   0.355E+00    0.341E+00
DAV:  13    -0.308065317109E+03    0.89645E-01   -0.28623E-01 23864   0.229E+00    0.190E+00
DAV:  14    -0.308029610304E+03    0.35707E-01   -0.57709E-02 22696   0.111E+00    0.144E+00
DAV:  15    -0.307943785911E+03    0.85824E-01   -0.76232E-02 20920   0.218E+00    0.709E-01
DAV:  16    -0.307942531715E+03    0.12542E-02   -0.53668E-02 20856   0.970E-01    0.568E-01
DAV:  17    -0.307918499140E+03    0.24033E-01   -0.25943E-02 21104   0.861E-01    0.486E-01
DAV:  18    -0.307902398871E+03    0.16100E-01   -0.21333E-02 20088   0.866E-01    0.643E-01
DAV:  19    -0.307898782648E+03    0.36162E-02   -0.15357E-02 20664   0.646E-01    0.402E-01
DAV:  20    -0.307897488383E+03    0.12943E-02   -0.59449E-03 21160   0.351E-01    0.280E-01
DAV:  21    -0.307897457842E+03    0.30541E-04   -0.88239E-04 19032   0.143E-01    0.242E-01
DAV:  22    -0.307897161876E+03    0.29597E-03   -0.13836E-03 17776   0.206E-01    0.866E-02
DAV:  23    -0.307897186878E+03   -0.25002E-04   -0.83334E-04 19696   0.127E-01    0.485E-02
DAV:  24    -0.307897152512E+03    0.34367E-04   -0.36517E-05  9864   0.463E-02    0.313E-02
DAV:  25    -0.307897141675E+03    0.10837E-04   -0.40589E-05  9856   0.404E-02    0.247E-02
DAV:  26    -0.307897146514E+03   -0.48387E-05   -0.30287E-05  9856   0.409E-02
   1 F= -.30789715E+03 E0= -.30789715E+03  d E =-.386867E-28  mag=     4.0000
```

Transport needs the bands' slopes within a few kT of each edge, which a uniform mesh smooths over where a valley is narrow. So the levels were found on an 8×6×4 mesh. No band bends sharply enough near an edge to need a finer spacing there. The mesh has 100 distinct k-points. 43 valence and 16 conduction levels come within 1.2 eV of the edges, and BoltzTraP2 fitted each by a Fourier series that reaches 111 Å in real space. The density, the levels and the fit took 4971 s on 16 CPUs (AMD EPYC).

These are the levels in eV that VASP returned at those k-points, beginning with the nearest to either edge. V1 is the highest valence level and C1 the lowest conduction level.

| k | V3 | V2 | V1 | C1 | C2 | C3 |
| --- | --- | --- | --- | --- | --- | --- |
| (0, 0.5, 0.5) | −0.5650 | −0.4551 | −0.4511 | 1.6217 | 1.6740 | 2.2169 |
| (0, 0, 0) | −0.5453 | −0.5050 | −0.4904 | 1.6201 | 1.6796 | 2.1873 |
| (0, 0.5, 0.25) | −0.5636 | −0.4552 | −0.4513 | 1.6217 | 1.6740 | 2.2170 |
| (0, 0, 0.25) | −0.5462 | −0.5052 | −0.4906 | 1.6203 | 1.6796 | 2.1876 |
| (0, 0, 0.5) | −0.5470 | −0.5053 | −0.4907 | 1.6203 | 1.6795 | 2.1878 |
| (0, 0.5, 0) | −0.5622 | −0.4553 | −0.4514 | 1.6219 | 1.6740 | 2.2172 |
| (0, 0.167, −0.25) | −0.5547 | −0.4963 | −0.4893 | 1.6205 | 1.6782 | 2.1947 |
| (0, 0.167, 0.5) | −0.5560 | −0.4966 | −0.4895 | 1.6206 | 1.6782 | 2.1947 |
| (0, 0.167, 0) | −0.5542 | −0.4962 | −0.4896 | 1.6207 | 1.6783 | 2.1945 |
| (0, 0.167, 0.25) | −0.5557 | −0.4965 | −0.4898 | 1.6207 | 1.6783 | 2.1944 |
| (0.125, −0.333, 0.25) | −0.5567 | −0.4925 | −0.4856 | 1.6209 | 1.6847 | 2.2134 |
| (0.125, −0.333, 0) | −0.5575 | −0.4919 | −0.4858 | 1.6210 | 1.6847 | 2.2132 |
| (0.125, −0.333, 0.5) | −0.5587 | −0.4925 | −0.4854 | 1.6210 | 1.6847 | 2.2133 |
| (0.125, −0.333, −0.25) | −0.5597 | −0.4919 | −0.4856 | 1.6210 | 1.6846 | 2.2131 |
| (0, 0.333, 0.5) | −0.5628 | −0.4685 | −0.4664 | 1.6213 | 1.6754 | 2.2092 |
| (0, 0.333, −0.25) | −0.5609 | −0.4687 | −0.4665 | 1.6213 | 1.6755 | 2.2094 |
| (0, 0.333, 0) | −0.5604 | −0.4689 | −0.4665 | 1.6214 | 1.6755 | 2.2093 |
| (0.125, −0.167, 0.25) | −0.5518 | −0.5229 | −0.5073 | 1.6214 | 1.6862 | 2.1949 |
| (0, 0.333, 0.25) | −0.5623 | −0.4687 | −0.4664 | 1.6215 | 1.6755 | 2.2091 |
| (0.125, −0.167, 0) | −0.5525 | −0.5210 | −0.5075 | 1.6215 | 1.6863 | 2.1946 |
| (0.125, −0.167, 0.5) | −0.5534 | −0.5237 | −0.5075 | 1.6215 | 1.6863 | 2.1950 |
| (0.125, −0.167, −0.25) | −0.5540 | −0.5219 | −0.5077 | 1.6215 | 1.6864 | 2.1947 |
| (0.125, 0.5, 0.25) | −0.5649 | −0.4711 | −0.4693 | 1.6220 | 1.6819 | 2.2305 |
| (0.125, 0.5, 0.5) | −0.5668 | −0.4709 | −0.4693 | 1.6220 | 1.6820 | 2.2304 |
| (0.125, 0.5, −0.25) | −0.5670 | −0.4710 | −0.4693 | 1.6220 | 1.6820 | 2.2304 |
| (0.125, 0.5, 0) | −0.5651 | −0.4711 | −0.4692 | 1.6221 | 1.6820 | 2.2305 |
| (0.125, 0, −0.25) | −0.5671 | −0.5186 | −0.5165 | 1.6228 | 1.6853 | 2.1915 |
| (0.125, 0, 0) | −0.5670 | −0.5173 | −0.5162 | 1.6229 | 1.6853 | 2.1914 |
| (0.125, 0, 0.25) | −0.5671 | −0.5191 | −0.5165 | 1.6230 | 1.6853 | 2.1916 |
| (0.125, 0, 0.5) | −0.5673 | −0.5204 | −0.5167 | 1.6230 | 1.6853 | 2.1918 |
| (0.125, 0.333, 0.5) | −0.5708 | −0.4747 | −0.4690 | 1.6234 | 1.6810 | 2.2228 |
| (0.125, 0.333, −0.25) | −0.5698 | −0.4748 | −0.4691 | 1.6234 | 1.6810 | 2.2230 |
| (0.125, 0.333, 0.25) | −0.5697 | −0.4749 | −0.4688 | 1.6235 | 1.6810 | 2.2228 |
| (0.125, 0.333, 0) | −0.5688 | −0.4750 | −0.4688 | 1.6236 | 1.6810 | 2.2231 |
| (0.25, 0.5, 0) | −0.5729 | −0.4963 | −0.4902 | 1.6238 | 1.7015 | 2.2385 |
| (0.25, 0.5, 0.25) | −0.5714 | −0.4966 | −0.4901 | 1.6238 | 1.7014 | 2.2384 |
| (0.25, 0.5, 0.5) | −0.5722 | −0.4973 | −0.4898 | 1.6238 | 1.7014 | 2.2382 |
| (0.25, 0.5, −0.25) | −0.5740 | −0.4970 | −0.4900 | 1.6238 | 1.7014 | 2.2381 |
| (0.125, 0.167, 0) | −0.5695 | −0.4963 | −0.4901 | 1.6239 | 1.6826 | 2.2040 |
| (0.125, 0.167, 0.25) | −0.5695 | −0.4965 | −0.4906 | 1.6239 | 1.6826 | 2.2038 |
| (0.125, 0.167, 0.5) | −0.5696 | −0.4962 | −0.4911 | 1.6239 | 1.6826 | 2.2040 |
| (0.125, 0.167, −0.25) | −0.5696 | −0.4960 | −0.4905 | 1.6239 | 1.6826 | 2.2041 |
| (0.25, 0.333, 0.25) | −0.5710 | −0.4940 | −0.4906 | 1.6245 | 1.6996 | 2.2611 |
| (0.25, 0.333, 0.5) | −0.5712 | −0.4938 | −0.4914 | 1.6245 | 1.6996 | 2.2611 |
| (0.25, 0.333, −0.25) | −0.5717 | −0.4938 | −0.4919 | 1.6245 | 1.6996 | 2.2612 |
| (0.25, 0.333, 0) | −0.5713 | −0.4940 | −0.4910 | 1.6247 | 1.6996 | 2.2614 |
| (0.25, −0.333, 0.25) | −0.5658 | −0.5103 | −0.4981 | 1.6247 | 1.7031 | 2.2113 |
| (0.25, −0.333, 0.5) | −0.5665 | −0.5116 | −0.4980 | 1.6247 | 1.7031 | 2.2112 |
| (0.25, −0.333, −0.25) | −0.5686 | −0.5105 | −0.4983 | 1.6247 | 1.7030 | 2.2109 |
| (0.25, −0.333, 0) | −0.5678 | −0.5092 | −0.4984 | 1.6248 | 1.7031 | 2.2111 |
| (0.25, 0.167, 0.5) | −0.5763 | −0.5089 | −0.5007 | 1.6262 | 1.6992 | 2.2377 |
| (0.25, 0.167, −0.25) | −0.5767 | −0.5087 | −0.5013 | 1.6262 | 1.6992 | 2.2377 |
| (0.25, 0.167, 0.25) | −0.5769 | −0.5091 | −0.4994 | 1.6263 | 1.6991 | 2.2376 |
| (0.25, 0.167, 0) | −0.5773 | −0.5089 | −0.4999 | 1.6264 | 1.6992 | 2.2377 |
| (0.25, −0.167, 0.5) | −0.5636 | −0.5241 | −0.5129 | 1.6264 | 1.7026 | 2.2024 |
| (0.25, −0.167, −0.25) | −0.5652 | −0.5224 | −0.5130 | 1.6264 | 1.7026 | 2.2021 |
| (0.375, 0.167, 0.5) | −0.5764 | −0.5137 | −0.4985 | 1.6264 | 1.7187 | 2.2855 |
| (0.25, −0.167, 0) | −0.5654 | −0.5197 | −0.5127 | 1.6265 | 1.7027 | 2.2021 |
| (0.25, −0.167, 0.25) | −0.5639 | −0.5213 | −0.5126 | 1.6265 | 1.7027 | 2.2024 |
| (0.375, 0.167, −0.25) | −0.5764 | −0.5136 | −0.4998 | 1.6265 | 1.7186 | 2.2855 |
| (0.375, 0.167, 0) | −0.5763 | −0.5136 | −0.4997 | 1.6266 | 1.7187 | 2.2855 |
| (0.375, 0.167, 0.25) | −0.5763 | −0.5137 | −0.4983 | 1.6266 | 1.7186 | 2.2854 |
| (0.375, 0.333, 0.5) | −0.5587 | −0.4999 | −0.4922 | 1.6269 | 1.7192 | 2.2583 |
| (0.375, 0.333, 0.25) | −0.5590 | −0.4993 | −0.4925 | 1.6270 | 1.7192 | 2.2586 |
| (0.375, 0.333, −0.25) | −0.5587 | −0.5003 | −0.4921 | 1.6270 | 1.7192 | 2.2584 |
| (0.5, 0, 0.25) | −0.5707 | −0.5080 | −0.4919 | 1.6270 | 1.7269 | 2.2947 |
| (0.5, 0, 0.5) | −0.5713 | −0.5080 | −0.4909 | 1.6270 | 1.7269 | 2.2949 |
| (0.375, 0.333, 0) | −0.5589 | −0.4997 | −0.4923 | 1.6271 | 1.7193 | 2.2587 |
| (0.25, 0, 0.25) | −0.5803 | −0.5216 | −0.5144 | 1.6272 | 1.7007 | 2.2130 |
| (0.25, 0, 0.5) | −0.5796 | −0.5217 | −0.5169 | 1.6272 | 1.7007 | 2.2131 |
| (0.5, 0, 0) | −0.5701 | −0.5079 | −0.4929 | 1.6272 | 1.7269 | 2.2947 |
| (0.25, 0, 0) | −0.5803 | −0.5212 | −0.5141 | 1.6273 | 1.7007 | 2.2128 |
| (0.25, 0, −0.25) | −0.5797 | −0.5214 | −0.5165 | 1.6273 | 1.7007 | 2.2129 |
| (0.375, 0, 0.5) | −0.5841 | −0.5173 | −0.5056 | 1.6278 | 1.7187 | 2.2551 |
| (0.375, 0, 0) | −0.5836 | −0.5171 | −0.5058 | 1.6279 | 1.7187 | 2.2550 |
| (0.375, 0, 0.25) | −0.5846 | −0.5172 | −0.5044 | 1.6279 | 1.7187 | 2.2551 |
| (0.375, 0, −0.25) | −0.5831 | −0.5172 | −0.5070 | 1.6279 | 1.7188 | 2.2550 |
| (0.5, 0.167, 0.25) | −0.5738 | −0.5098 | −0.5031 | 1.6283 | 1.7270 | 2.2650 |
| (0.5, 0.167, 0.5) | −0.5741 | −0.5098 | −0.5022 | 1.6283 | 1.7269 | 2.2650 |
| (0.5, 0.167, 0) | −0.5743 | −0.5096 | −0.5028 | 1.6284 | 1.7270 | 2.2651 |
| (0.5, 0.167, −0.25) | −0.5745 | −0.5096 | −0.5019 | 1.6284 | 1.7270 | 2.2651 |
| (0.375, 0.5, 0.25) | −0.5822 | −0.4923 | −0.4795 | 1.6288 | 1.7198 | 2.2275 |
| (0.375, 0.5, 0.5) | −0.5813 | −0.4934 | −0.4792 | 1.6288 | 1.7198 | 2.2273 |
| (0.375, 0.5, −0.25) | −0.5826 | −0.4932 | −0.4795 | 1.6288 | 1.7199 | 2.2274 |
| (0.375, 0.5, 0) | −0.5834 | −0.4922 | −0.4798 | 1.6289 | 1.7199 | 2.2277 |
| (0.375, −0.167, 0.5) | −0.5718 | −0.5128 | −0.5096 | 1.6297 | 1.7194 | 2.2273 |
| (0.375, −0.167, −0.25) | −0.5723 | −0.5129 | −0.5095 | 1.6297 | 1.7195 | 2.2272 |
| (0.375, −0.167, 0) | −0.5739 | −0.5107 | −0.5092 | 1.6298 | 1.7195 | 2.2273 |
| (0.375, −0.167, 0.25) | −0.5732 | −0.5105 | −0.5092 | 1.6298 | 1.7195 | 2.2275 |
| (0.375, −0.333, 0) | −0.5788 | −0.5028 | −0.4931 | 1.6302 | 1.7200 | 2.2166 |
| (0.375, −0.333, 0.25) | −0.5770 | −0.5033 | −0.4927 | 1.6302 | 1.7201 | 2.2167 |
| (0.375, −0.333, 0.5) | −0.5755 | −0.5050 | −0.4929 | 1.6302 | 1.7201 | 2.2165 |
| (0.375, −0.333, −0.25) | −0.5773 | −0.5044 | −0.4933 | 1.6303 | 1.7201 | 2.2165 |
| (0.5, 0.333, 0) | −0.5791 | −0.4985 | −0.4884 | 1.6308 | 1.7271 | 2.2347 |
| (0.5, 0.333, 0.25) | −0.5782 | −0.4991 | −0.4886 | 1.6308 | 1.7270 | 2.2345 |
| (0.5, 0.333, −0.25) | −0.5786 | −0.4989 | −0.4880 | 1.6308 | 1.7271 | 2.2346 |
| (0.5, 0.333, 0.5) | −0.5776 | −0.4993 | −0.4883 | 1.6309 | 1.7271 | 2.2345 |
| (0.5, 0.5, 0) | −0.5762 | −0.4829 | −0.4694 | 1.6321 | 1.7270 | 2.2235 |
| (0.5, 0.5, 0.25) | −0.5757 | −0.4834 | −0.4691 | 1.6321 | 1.7270 | 2.2233 |
| (0.5, 0.5, 0.5) | −0.5751 | −0.4838 | −0.4688 | 1.6321 | 1.7269 | 2.2231 |

BoltzTraP2 returned −0.4511 eV for the valence band's top and 1.6201 eV for the conduction band's bottom. Their difference is a gap of 2.071 eV, against 2.040 eV in the run that relaxed the cell, which had rVV10 and other settings. The gap is left as it is, with no hybrid's correction.

A series can swing between its points, so 40 further k-points beside the edges were calculated and kept out of the fit:

| k | V1 calculated | V1 fitted | C1 calculated | C1 fitted |
| --- | --- | --- | --- | --- |
| (0.004, −0.012, −0.011) | −0.4905 | −0.4905 | 1.6201 | 1.6201 |
| (−0.02, −0.009, 0.028) | −0.4916 | −0.4917 | 1.6202 | 1.6202 |
| (−0.012, 0.032, −0.071) | −0.4910 | −0.4910 | 1.6201 | 1.6201 |
| (−0.051, 0.059, 0.057) | −0.4977 | −0.4968 | 1.6204 | 1.6204 |
| (0.004, −0.012, 0.239) | −0.4906 | −0.4906 | 1.6203 | 1.6203 |
| (−0.02, −0.009, 0.278) | −0.4918 | −0.4919 | 1.6204 | 1.6204 |
| (−0.012, 0.032, 0.179) | −0.4911 | −0.4912 | 1.6203 | 1.6203 |
| (−0.051, 0.059, 0.307) | −0.4980 | −0.4971 | 1.6205 | 1.6205 |
| (0.004, −0.012, 0.489) | −0.4908 | −0.4908 | 1.6203 | 1.6203 |
| (−0.02, −0.009, −0.472) | −0.4920 | −0.4920 | 1.6204 | 1.6204 |
| (−0.012, 0.032, 0.429) | −0.4913 | −0.4913 | 1.6203 | 1.6203 |
| (−0.051, 0.059, −0.443) | −0.4979 | −0.4970 | 1.6205 | 1.6206 |
| (0.004, 0.155, 0.489) | −0.4901 | −0.4903 | 1.6206 | 1.6206 |
| (−0.02, 0.158, −0.472) | −0.4907 | −0.4907 | 1.6204 | 1.6203 |
| (−0.012, 0.199, 0.429) | −0.4876 | −0.4873 | 1.6206 | 1.6206 |
| (−0.051, 0.226, −0.443) | −0.4881 | −0.4879 | 1.6204 | 1.6203 |
| (0.004, 0.155, −0.261) | −0.4899 | −0.4900 | 1.6205 | 1.6205 |
| (−0.02, 0.158, −0.222) | −0.4907 | −0.4905 | 1.6202 | 1.6203 |
| (−0.012, 0.199, −0.321) | −0.4874 | −0.4871 | 1.6205 | 1.6205 |
| (−0.051, 0.226, −0.193) | −0.4883 | −0.4880 | 1.6203 | 1.6203 |
| (0.004, 0.322, −0.011) | −0.4681 | −0.4681 | 1.6214 | 1.6214 |
| (−0.02, 0.325, 0.028) | −0.4707 | −0.4707 | 1.6211 | 1.6211 |
| (−0.012, 0.365, −0.071) | −0.4628 | −0.4630 | 1.6214 | 1.6213 |
| (−0.051, 0.392, 0.057) | −0.4648 | −0.4649 | 1.6213 | 1.6212 |
| (0.004, 0.322, 0.239) | −0.4680 | −0.4680 | 1.6215 | 1.6215 |
| (−0.02, 0.325, 0.278) | −0.4706 | −0.4706 | 1.6212 | 1.6212 |
| (−0.012, 0.365, 0.179) | −0.4627 | −0.4628 | 1.6215 | 1.6215 |
| (−0.051, 0.392, 0.307) | −0.4647 | −0.4647 | 1.6212 | 1.6212 |
| (0.004, 0.488, −0.011) | −0.4515 | −0.4515 | 1.6219 | 1.6219 |
| (−0.02, 0.491, 0.028) | −0.4521 | −0.4521 | 1.6219 | 1.6219 |
| (−0.012, −0.468, −0.071) | −0.4518 | −0.4519 | 1.6220 | 1.6219 |
| (−0.051, −0.441, 0.057) | −0.4545 | −0.4544 | 1.6222 | 1.6222 |
| (0.004, 0.488, 0.239) | −0.4513 | −0.4514 | 1.6217 | 1.6217 |
| (−0.02, 0.491, 0.278) | −0.4519 | −0.4520 | 1.6217 | 1.6217 |
| (−0.012, −0.468, 0.179) | −0.4518 | −0.4519 | 1.6218 | 1.6218 |
| (−0.051, −0.441, 0.307) | −0.4543 | −0.4543 | 1.6220 | 1.6220 |
| (0.004, 0.488, 0.489) | −0.4512 | −0.4512 | 1.6217 | 1.6217 |
| (−0.02, 0.491, −0.472) | −0.4518 | −0.4518 | 1.6217 | 1.6217 |
| (−0.012, −0.468, 0.429) | −0.4516 | −0.4516 | 1.6217 | 1.6217 |
| (−0.051, −0.441, −0.443) | −0.4542 | −0.4542 | 1.6220 | 1.6220 |

Over all the bands, weighted by how near each level is to its edge, the root mean square miss is 0.8 meV. The series doesn't overshoot the calculated edges.

### Valleys and band edges

A valley is a minimum of a band's distance from the gap. Minima with a barrier of under 15 meV between them count as one valley, which is placed at a point of symmetry if it holds one, and its depth is that of its lowest point. These lie within 0.3 eV of their edge. Copies are those that symmetry makes, less any that are joined in that way, and more copies or bands hold more carriers at the same energy. Each band here holds one electron to a cell, since the two spins are counted apart.

| Carriers | k | Depth (eV) | Copies | Bands |
| --- | --- | --- | --- | --- |
| holes | (0, 0.5, 0.5) | 0.000 | 1 | 2 |
| holes | (0.5, 0.5, 0.5) | 0.018 | 1 | 1 |
| holes | (0, 0, 0) | 0.094 | 1 | 1 |
| holes | (0.5, 0, 0.5) | 0.121 | 1 | 1 |
| holes | (0.5, 0.5, 0) | 0.145 | 1 | 1 |
| holes | (0.5, 0, 0) | 0.168 | 1 | 1 |
| holes | (0.5, 0, 0) | 0.184 | 1 | 1 |
| holes | (0.5, 0.5, 0.5) | 0.205 | 1 | 1 |
| holes | (0, 0, 0.5) | 0.212 | 1 | 1 |
| holes | (0.389, 0.25, 0.125) | 0.226 | 2 | 1 |
| electrons | (0, 0, 0) | 0.000 | 1 | 1 |
| electrons | (0, 0.5, 0) | 0.054 | 1 | 1 |

The highest valence band is 0.07 eV wide among the calculated points, and the lowest conduction band 0.01 eV.

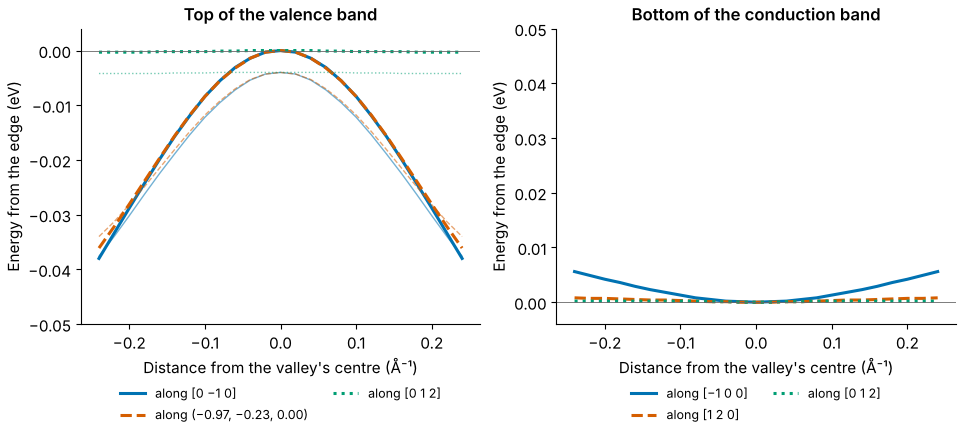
The interpolated bands of Ca2GaBr3O10 (S36) near each edge, in r²SCAN, along the three principal axes of that side's conductivity. Thick lines are the band at the edge, and thin ones any of the next three that come into view. The two panels have their own scales.

The band at the holes' edge, in eV from that edge, through k = (0, 0.5, 0.5):

| Distance (Å⁻¹) | Along [0 −1 0] | Along (−0.97, −0.23, 0.00) | Along [0 1 2] |
| --- | --- | --- | --- |
| −0.24 | −0.0380 | −0.0361 | −0.0003 |
| −0.22 | −0.0334 | −0.0322 | −0.0003 |
| −0.20 | −0.0288 | −0.0281 | −0.0003 |
| −0.18 | −0.0243 | −0.0239 | −0.0003 |
| −0.16 | −0.0199 | −0.0197 | −0.0002 |
| −0.14 | −0.0157 | −0.0156 | −0.0002 |
| −0.12 | −0.0119 | −0.0118 | −0.0002 |
| −0.10 | −0.0084 | −0.0084 | −0.0002 |
| −0.08 | −0.0055 | −0.0055 | −0.0001 |
| −0.06 | −0.0031 | −0.0032 | −0.0001 |
| −0.04 | −0.0014 | −0.0014 | 0.0000 |
| −0.02 | −0.0003 | −0.0003 | 0.0000 |
| 0.00 | 0.0000 | 0.0000 | 0.0000 |
| 0.02 | −0.0003 | −0.0003 | 0.0000 |
| 0.04 | −0.0014 | −0.0014 | 0.0000 |
| 0.06 | −0.0031 | −0.0032 | −0.0001 |
| 0.08 | −0.0055 | −0.0055 | −0.0001 |
| 0.10 | −0.0084 | −0.0084 | −0.0002 |
| 0.12 | −0.0119 | −0.0118 | −0.0002 |
| 0.14 | −0.0157 | −0.0156 | −0.0002 |
| 0.16 | −0.0199 | −0.0197 | −0.0002 |
| 0.18 | −0.0243 | −0.0239 | −0.0003 |
| 0.20 | −0.0288 | −0.0281 | −0.0003 |
| 0.22 | −0.0334 | −0.0322 | −0.0003 |
| 0.24 | −0.0380 | −0.0361 | −0.0003 |

Its rise is its mean move away from the gap at ±0.04 Å⁻¹, and a parabola has m/mₑ = 3.81 eV Å² × k² over that rise. These masses are the fitted series' at this one point, and the next section's average over all the warm carriers.

| Along | Rise (meV) | Mass (mₑ) |
| --- | --- | --- |
| [0 −1 0] | 1.40 | 4.4 |
| (−0.97, −0.23, 0.00) | 1.40 | 4.4 |
| [0 1 2] | 0.00 | flat |

The band at the electrons' edge, in eV from that edge, through k = (0, 0, 0):

| Distance (Å⁻¹) | Along [−1 0 0] | Along [1 2 0] | Along [0 1 2] |
| --- | --- | --- | --- |
| −0.24 | 0.0056 | 0.0008 | 0.0002 |
| −0.22 | 0.0049 | 0.0007 | 0.0002 |
| −0.20 | 0.0042 | 0.0007 | 0.0002 |
| −0.18 | 0.0036 | 0.0006 | 0.0002 |
| −0.16 | 0.0029 | 0.0005 | 0.0002 |
| −0.14 | 0.0023 | 0.0004 | 0.0002 |
| −0.12 | 0.0018 | 0.0004 | 0.0002 |
| −0.10 | 0.0013 | 0.0003 | 0.0002 |
| −0.08 | 0.0008 | 0.0002 | 0.0002 |
| −0.06 | 0.0005 | 0.0001 | 0.0001 |
| −0.04 | 0.0002 | 0.0001 | 0.0001 |
| −0.02 | 0.0001 | 0.0000 | 0.0000 |
| 0.00 | 0.0000 | 0.0000 | 0.0000 |
| 0.02 | 0.0001 | 0.0000 | 0.0000 |
| 0.04 | 0.0002 | 0.0001 | 0.0001 |
| 0.06 | 0.0005 | 0.0001 | 0.0001 |
| 0.08 | 0.0008 | 0.0002 | 0.0002 |
| 0.10 | 0.0013 | 0.0003 | 0.0002 |
| 0.12 | 0.0018 | 0.0004 | 0.0002 |
| 0.14 | 0.0023 | 0.0004 | 0.0002 |
| 0.16 | 0.0029 | 0.0005 | 0.0002 |
| 0.18 | 0.0036 | 0.0006 | 0.0002 |
| 0.20 | 0.0042 | 0.0007 | 0.0002 |
| 0.22 | 0.0049 | 0.0007 | 0.0002 |
| 0.24 | 0.0056 | 0.0008 | 0.0002 |

Its rises and masses are found in the same way.

| Along | Rise (meV) | Mass (mₑ) |
| --- | --- | --- |
| [−1 0 0] | 0.20 | flat |
| [1 2 0] | 0.10 | flat |
| [0 1 2] | 0.10 | flat |

### Effective masses

The mass that counts for conduction averages over every valley and band that the carriers occupy. With one time τ between collisions, σ = ne²τ/m, so the calculated σ/τ and n give the tensor 1/m without any knowledge of τ.

For holes at 300 K, BoltzTraP2 returned these densities and conductivities, with σ/τ in 10¹⁶ S/(m s):

| Fermi level into the band (eV) | Holes per cm³ | xx | xy | xz | yy | yz | zz |
| --- | --- | --- | --- | --- | --- | --- | --- |
| −0.280 | 1.33×10¹⁶ | 0.0019 | −0.0002 | 0.0000 | 0.0027 | 0.0000 | 0.0000 |
| −0.260 | 2.89×10¹⁶ | 0.0041 | −0.0005 | 0.0000 | 0.0059 | 0.0000 | 0.0000 |
| −0.240 | 6.26×10¹⁶ | 0.0090 | −0.0010 | 0.0000 | 0.0128 | 0.0000 | 0.0000 |
| −0.220 | 1.36×10¹⁷ | 0.0194 | −0.0021 | 0.0000 | 0.0278 | 0.0001 | 0.0001 |
| −0.200 | 2.94×10¹⁷ | 0.0421 | −0.0046 | 0.0000 | 0.0602 | 0.0001 | 0.0001 |
| −0.180 | 6.37×10¹⁷ | 0.0911 | −0.0100 | 0.0001 | 0.1305 | 0.0003 | 0.0003 |
| −0.160 | 1.38×10¹⁸ | 0.1974 | −0.0218 | 0.0002 | 0.2828 | 0.0006 | 0.0007 |
| −0.140 | 2.99×10¹⁸ | 0.4272 | −0.0472 | 0.0004 | 0.6120 | 0.0013 | 0.0014 |
| −0.120 | 6.47×10¹⁸ | 0.9227 | −0.1021 | 0.0008 | 1.3224 | 0.0028 | 0.0031 |
| −0.100 | 1.40×10¹⁹ | 1.9849 | −0.2209 | 0.0017 | 2.8465 | 0.0060 | 0.0067 |
| −0.080 | 3.01×10¹⁹ | 4.2329 | −0.4762 | 0.0037 | 6.0789 | 0.0128 | 0.0144 |
| −0.060 | 6.41×10¹⁹ | 8.8645 | −1.0203 | 0.0074 | 12.7675 | 0.0268 | 0.0307 |

Between those rows, the 1.0×10¹⁷ holes per cm³ of a net doping of 10¹⁷ have this σ/τ, in the same unit:

```
    0.014305    -0.001576     0.000013
   -0.001576     0.020490     0.000044
    0.000013     0.000044     0.000048
```

Dividing by ne²/mₑ = 0.2818, also in that unit, gives 1/m in 1/mₑ:

```
    0.05076    -0.00559     0.00005
   -0.00559     0.07271     0.00015
    0.00005     0.00015     0.00017
```

Its principal masses are 14 along [0 1 0], 20 along (0.97, 0.23, 0.00) and over 30 along [0 1 2]. The conductivity mass of grains side by side is their harmonic mean, 24.3 mₑ. The Fermi level lies 0.228 eV from the edge, inside the gap, where one parabolic band of free electrons would hold 3.73×10¹⁵ per cm³. The density-of-states mass is therefore (1.00×10¹⁷/3.73×10¹⁵)^(2/3) = 8.96 mₑ.

With four different tenths of the k-points left out of the fit, though never the two at the edges, the conductivity mass is 24.31, 24.45, 24.46 and 24.27. Its largest change, 0.20 mₑ, is taken as the error from the sampling.

For electrons at 300 K, BoltzTraP2 returned these densities and conductivities, with σ/τ in 10¹⁶ S/(m s):

| Fermi level into the band (eV) | Electrons per cm³ | xx | xy | xz | yy | yz | zz |
| --- | --- | --- | --- | --- | --- | --- | --- |
| −0.301 | 1.15×10¹⁶ | 0.0001 | 0.0000 | 0.0000 | 0.0000 | 0.0000 | 0.0000 |
| −0.281 | 2.50×10¹⁶ | 0.0003 | 0.0000 | 0.0000 | 0.0000 | 0.0000 | 0.0000 |
| −0.261 | 5.42×10¹⁶ | 0.0007 | 0.0001 | 0.0000 | 0.0001 | 0.0000 | 0.0000 |
| −0.241 | 1.18×10¹⁷ | 0.0015 | 0.0001 | 0.0000 | 0.0002 | 0.0000 | 0.0000 |
| −0.221 | 2.55×10¹⁷ | 0.0032 | 0.0003 | 0.0000 | 0.0004 | 0.0000 | 0.0000 |
| −0.201 | 5.52×10¹⁷ | 0.0069 | 0.0007 | 0.0000 | 0.0008 | 0.0000 | 0.0000 |
| −0.181 | 1.20×10¹⁸ | 0.0149 | 0.0015 | 0.0000 | 0.0017 | 0.0000 | 0.0000 |
| −0.161 | 2.59×10¹⁸ | 0.0322 | 0.0032 | 0.0001 | 0.0036 | 0.0000 | 0.0000 |
| −0.141 | 5.61×10¹⁸ | 0.0696 | 0.0069 | 0.0002 | 0.0078 | 0.0000 | 0.0001 |
| −0.121 | 1.21×10¹⁹ | 0.1504 | 0.0148 | 0.0004 | 0.0168 | 0.0001 | 0.0001 |
| −0.101 | 2.60×10¹⁹ | 0.3235 | 0.0317 | 0.0008 | 0.0358 | 0.0002 | 0.0003 |
| −0.081 | 5.54×10¹⁹ | 0.6901 | 0.0664 | 0.0017 | 0.0752 | 0.0004 | 0.0006 |

Between those rows, the 1.0×10¹⁷ electrons per cm³ of a net doping of 10¹⁷ have this σ/τ, in the same unit:

```
    0.001242     0.000123     0.000003
    0.000123     0.000139     0.000001
    0.000003     0.000001     0.000001
```

Dividing by ne²/mₑ = 0.2818, also in that unit, gives 1/m in 1/mₑ:

```
    0.00441     0.00044     0.00001
    0.00044     0.00049     0.00000
    0.00001     0.00000     0.00000
```

Its principal masses are over 30 along [1 0 0], over 30 along [1 2 0] and over 30 along [0 1 2]. The conductivity mass of grains side by side is their harmonic mean, 612 mₑ, which says only that the band is flat and its carriers are localised. The Fermi level lies 0.245 eV from the edge, inside the gap, where one parabolic band of free electrons would hold 1.89×10¹⁵ per cm³. The density-of-states mass is therefore (1.00×10¹⁷/1.89×10¹⁵)^(2/3) = 14.1 mₑ.

With four different tenths of the k-points left out of the fit, though never the two at the edges, the conductivity mass is 612.1, 611.4, 612.2 and 611.6. Its largest change, 0.47 mₑ, is taken as the error from the sampling. BoltzTraP2's four fits and sums, for both carriers, took 22 s on 4 CPUs (AMD EPYC).

Hotter carriers reach further from the edge, where a band is no longer a parabola and other valleys begin:

| Carriers | T (K) | Lightest | Middle | Heaviest | Conductivity mass | Density-of-states mass |
| --- | --- | --- | --- | --- | --- | --- |
| holes | 300 | 13.5 | 20.2 | over 30 | 24.3 | 8.96 |
| holes | 600 | 27.9 | over 30 | over 30 | over 30 | 8.34 |
| holes | 900 | over 30 | over 30 | over 30 | over 30 | 7.89 |
| electrons | 300 | over 30 | over 30 | over 30 | over 30 | 14.1 |
| electrons | 600 | over 30 | over 30 | over 30 | over 30 | 8.33 |
| electrons | 900 | over 30 | over 30 | over 30 | over 30 | 6.10 |

### The undoped crystal

A band holds carriers as N = 2(m kT/2πħ²)^(3/2) levels at its edge would, with m the density-of-states mass above. Heat then excites nᵢ = √(N_c N_v) exp(−E_g/2kT) of each kind. The gap is 2.071 eV, as these bands have it, with no hybrid's correction, which may make nᵢ too high, and is kept at its value for atoms at rest.

| T (K) | N_c (per cm³) | N_v (per cm³) | E_g/2kT | nᵢ (per cm³) | Fermi level above the valence top (eV) |
| --- | --- | --- | --- | --- | --- |
| 300 | 1.33×10²¹ | 6.73×10²⁰ | 40.06 | 3780 | 1.027 |
| 600 | 1.70×10²¹ | 1.71×10²¹ | 20.03 | 3.42×10¹² | 1.036 |
| 900 | 1.96×10²¹ | 2.89×10²¹ | 13.35 | 3.78×10¹⁵ | 1.051 |

### Limits

A mass's error bar is its largest change when a tenth of the k-points is left out of the fit. That covers the sampling alone, and not the functional or the model. Spin–orbit coupling is left out of S36, though heavy elements make up much of a band edge in the run that relaxed the cell, so that side's mass is uncertain. Any open shell's filling is the one in which the run settled, and wasn't compared with others. No Boltzmann mobility is given. Moments that heat has disordered would scatter the carriers and change their bands, which this calculation leaves out. Whether the crystal can be doped is a question for its defects.
